# Simulated properties of LiSn2Pd2Cl9, polymorph S2

The nominal charges in LiSn2Pd2Cl9 are Li +1, Sn +2, Pd +2 and Cl -1. A structure search gave the polymorphs and their orderings their names. “The learned potential” is the interatomic potential of that search. Our DFT code, like VASP, is a plane-wave DFT code. r²SCAN+EpsX is a hybrid whose share of exact exchange is set by the crystal's calculated ε∞. These logs supplement a report on the compound, whose other calculations supply the inputs that aren't derived here.

S2, an ordered state, as relaxed in r²SCAN+rVV10 with no U, in fractional coordinates:
P1; a 9.751, b 12.511, c 13.338, α 73.8, β 80.2, γ 72.0
Li 0.798 0.217 0.103
Li 0.757 0.098 0.658
Li 0.749 0.590 0.159
Li 0.756 0.604 0.650
Sn 0.890 0.011 0.421
Sn 0.350 0.256 0.134
Sn 0.891 0.018 0.920
Sn 0.348 0.761 0.628
Sn 0.897 0.514 0.414
Sn 0.351 0.768 0.126
Sn 0.905 0.521 0.906
Sn 0.353 0.263 0.626
Pd 0.154 0.903 0.417
Pd 0.140 0.931 0.164
Pd 0.155 0.911 0.918
Pd 0.140 0.926 0.666
Pd 0.159 0.404 0.415
Pd 0.142 0.423 0.166
Pd 0.165 0.405 0.916
Pd 0.147 0.429 0.660
Cl 0.807 0.698 0.956
Cl 0.692 0.994 0.358
Cl 0.410 0.266 0.442
Cl 0.980 0.109 0.214
Cl 0.093 0.299 0.323
Cl 0.382 0.060 0.208
Cl 0.832 0.414 0.091
Cl 0.199 0.029 0.499
Cl 0.803 0.197 0.457
Cl 0.830 0.919 0.606
Cl 0.568 0.781 0.664
Cl 0.410 0.777 0.941
Cl 0.696 0.997 0.851
Cl 0.096 0.803 0.825
Cl 0.381 0.066 0.702
Cl 0.976 0.104 0.708
Cl 0.206 0.529 0.001
Cl 0.560 0.282 0.182
Cl 0.803 0.218 0.924
Cl 0.698 0.492 0.349
Cl 0.406 0.765 0.443
Cl 0.970 0.603 0.206
Cl 0.093 0.803 0.318
Cl 0.380 0.570 0.197
Cl 0.814 0.951 0.101
Cl 0.204 0.533 0.493
Cl 0.803 0.700 0.447
Cl 0.829 0.424 0.598
Cl 0.570 0.279 0.671
Cl 0.412 0.264 0.949
Cl 0.701 0.506 0.843
Cl 0.105 0.303 0.818
Cl 0.383 0.563 0.704
Cl 0.979 0.610 0.704
Cl 0.196 0.040 0.999
Cl 0.573 0.778 0.169
Li has 4 or 5 Cl at 2.34–2.72 Å; Sn has 3 or 4 Cl at 2.32–2.81 Å (uncounted ones from 2.81); Pd has 3 Cl at 2.31–2.54 Å; Sn–Pd contacts of 2.49–2.51 Å.
By those neighbours, the Li polyhedra share corners with one another and form isolated groups; no two Sn share an anion; the Pd polyhedra share corners with one another and form chains. All the bonds between cations and anions together form a three-dimensional network.

A calculation below may use another cell or other axes, or relax the structure again.

## Magnetism of LiSn2Pd2Cl9, polymorph S2

These runs look for the magnetic ground state. They fix a Hubbard U, try several fillings of the open shells, and go on to compare spin orders where there are any to compare.

Starting structure, polymorph S2, as r²SCAN+rVV10 relaxed it
atoms  volume (Å³ an atom)
56     26.434

Our DFT code, linear response in r²SCAN+U, polymorph S2, in a first state, with U in = Pd 4.0 eV, cell repeated 1×1×1
Crystal: 56 atoms, lattice volume = 1480.304 Å³
Pd (atom 40 and its equivalents): n₀ = 9.2680, χ₀ = -0.1820 eV⁻¹, χ = -0.0936 eV⁻¹, U = 5.181 eV
Pd (atom 41 and its equivalents): n₀ = 9.1878, χ₀ = -0.1760 eV⁻¹, χ = -0.0944 eV⁻¹, U = 4.911 eV
Pd (atom 42 and its equivalents): n₀ = 9.2691, χ₀ = -0.1832 eV⁻¹, χ = -0.0937 eV⁻¹, U = 5.214 eV
Pd (atom 43 and its equivalents): n₀ = 9.1858, χ₀ = -0.1737 eV⁻¹, χ = -0.0939 eV⁻¹, U = 4.889 eV
Pd (atom 44 and its equivalents): n₀ = 9.2688, χ₀ = -0.1814 eV⁻¹, χ = -0.0934 eV⁻¹, U = 5.194 eV
Pd (atom 45 and its equivalents): n₀ = 9.2009, χ₀ = -0.1740 eV⁻¹, χ = -0.0935 eV⁻¹, U = 4.943 eV
Pd (atom 46 and its equivalents): n₀ = 9.2535, χ₀ = -0.1808 eV⁻¹, χ = -0.0937 eV⁻¹, U = 5.143 eV
Pd (atom 47 and its equivalents): n₀ = 9.2061, χ₀ = -0.1748 eV⁻¹, χ = -0.0934 eV⁻¹, U = 4.981 eV

Our DFT code, linear response in r²SCAN+U, polymorph S2, in the lowest state of the search below, with U in = Pd 5.06 eV, cell repeated 1×1×1
Crystal: 56 atoms, lattice volume = 1480.304 Å³
Pd (atom 40 and its equivalents): n₀ = 9.2921, χ₀ = -0.1748 eV⁻¹, χ = -0.0908 eV⁻¹, U = 5.286 eV
Pd (atom 41 and its equivalents): n₀ = 9.2066, χ₀ = -0.1708 eV⁻¹, χ = -0.0924 eV⁻¹, U = 4.973 eV
Pd (atom 42 and its equivalents): n₀ = 9.2932, χ₀ = -0.1760 eV⁻¹, χ = -0.0909 eV⁻¹, U = 5.323 eV
Pd (atom 43 and its equivalents): n₀ = 9.2045, χ₀ = -0.1687 eV⁻¹, χ = -0.0919 eV⁻¹, U = 4.951 eV
Pd (atom 44 and its equivalents): n₀ = 9.2928, χ₀ = -0.1743 eV⁻¹, χ = -0.0906 eV⁻¹, U = 5.301 eV
Pd (atom 45 and its equivalents): n₀ = 9.2202, χ₀ = -0.1689 eV⁻¹, χ = -0.0915 eV⁻¹, U = 5.010 eV
Pd (atom 46 and its equivalents): n₀ = 9.2766, χ₀ = -0.1743 eV⁻¹, χ = -0.0911 eV⁻¹, U = 5.243 eV
Pd (atom 47 and its equivalents): n₀ = 9.2258, χ₀ = -0.1695 eV⁻¹, χ = -0.0913 eV⁻¹, U = 5.051 eV

U by element, polymorph S2. The U used comes from the state before the last search, as the mean over that element's sites, and the last column is how far it moves when recalculated in that search's lowest state
element  U used (eV)  from             change (eV)
Pd       5.06         linear response  0.08

Occupation-matrix control in r²SCAN+U, polymorph S2, Pd with 8 electrons: 12 of 12 starts converged, and the lowest 10 end within 1 meV an ion of each other
above lowest (eV an ion)  gap (eV)  moments (μB)
0.0000                    2.00      Pd |m| 0.00 to 0.00

Our DFT code, U-ramping in r²SCAN+U, polymorph S2 (some columns)
ramp step   1: up U = 0.0000 eV  F+E_penalty+E_count = -144082.02413050 eV  (n_scf = 20, accepted)
ramp step   2: up U = 0.2500 eV  F+E_penalty+E_count = -144081.43146382 eV  (n_scf = 10, accepted)
ramp step   3: up U = 0.5000 eV  F+E_penalty+E_count = -144080.84271244 eV  (n_scf = 10, accepted)
ramp step   4: up U = 1.0000 eV  F+E_penalty+E_count = -144079.67645778 eV  (n_scf = 11, accepted)
ramp step   5: up U = 1.5000 eV  F+E_penalty+E_count = -144078.52446808 eV  (n_scf = 10, accepted)
ramp step   6: up U = 2.2500 eV  F+E_penalty+E_count = -144076.82161268 eV  (n_scf = 11, accepted)
ramp step   7: up U = 3.0000 eV  F+E_penalty+E_count = -144075.14715438 eV  (n_scf = 11, accepted)
ramp step   8: up U = 3.7500 eV  F+E_penalty+E_count = -144073.49960999 eV  (n_scf = 11, accepted)
ramp step   9: up U = 4.5000 eV  F+E_penalty+E_count = -144071.87796615 eV  (n_scf = 11, accepted)
ramp step  10: up U = 5.0600 eV  F+E_penalty+E_count = -144070.68365582 eV  (n_scf = 11, accepted)

The routes to the ground state at that U, polymorph S2. Each is named for its start, which the run is free to leave. The fillings tried have the nominal charge's count of electrons, or one within an electron of it. Where none of them beat the state that the search began with, an element's lowest filling is that state's
route                          E (eV)         gap (eV)  moments (μB)
lowest of all                  -144070.68366  2.004     Pd -0.00,-0.00,-0.00,-0.00,-0.00,-0.00,-0.00,+0.00
each element's lowest filling  -144070.68365  2.004     Pd +0.00,+0.00,-0.00,+0.00,-0.00,+0.00,-0.00,+0.00
Our code's search              -144070.68366  2.004     Pd +0.00,+0.00,+0.00,+0.00,+0.00,+0.00,+0.00,+0.00
U-ramping                      -144070.68366  2.004     Pd -0.00,-0.00,-0.00,-0.00,-0.00,-0.00,-0.00,+0.00

Unlike fillings after relaxation of the cell and atoms in r²SCAN+U+D4, polymorph S2
state                      atoms  volume (Å³ an atom)  space group  E (eV)         gap (eV)  moments (μB)
filling 1                  56     26.838               P1           -144075.76328  2.014     Pd +0.00,+0.00,+0.00,+0.00,+0.00,+0.00,+0.00,+0.00
filling 2 (stopped short)  56     27.192               P1           -144074.31235  0.816     Cl |m| 0.00 to 0.12 Pd +0.03,+1.10,+0.02,-0.00,+0.00,+0.00,+0.00,+0.00

The lowest order after its own relaxation in r²SCAN+U+D4, polymorph S2
state         atoms  volume (Å³ an atom)  space group  E (eV)         gap (eV)  moments (μB)
lowest order  56     26.838               P1           -144075.76328  2.014     Pd +0.00,+0.00,+0.00,+0.00,+0.00,+0.00,+0.00,+0.00

Our DFT code, high-frequency dielectric tensor by linear response in HSE06, polymorph S2, and the hybrid's share of exact exchange
  3.256   -0.341    0.106
 -0.341    3.334    0.153
  0.106    0.153    3.574
3 / trace = 3 / 10.165 = 0.295
Our DFT code warned that the k-mesh looks too coarse for this response.

On the structure relaxed in r2SCAN+EpsX+D4, polymorph S2 (56 atoms, P1, 26.719 Å³ an atom). The gaps are between the points of a coarse k-mesh, and so are upper limits
method and order              E (eV)         gap (eV)  net moment (μB)  moments (μB)
r2SCAN+EpsX+D4, lowest order  -144070.8911   3.924     0.0              Pd +0.00,+0.00,+0.00,+0.00,+0.00,+0.00,+0.00,+0.00
HSE06+D4, lowest order        -143798.23568  2.628     0.0              Pd +0.00,+0.00,+0.00,+0.00,+0.00,+0.00,+0.00,+0.00

### Limits

An order is the lowest only among the collinear ones that were tried, and on the one state of the open shells that they started from. Any temperature is for classical spins with fitted couplings. For an open f shell that isn't half filled, those leave out the shell's large anisotropy, and the temperature is no prediction.

## Charges and bonding of LiSn2Pd2Cl9 in polymorph S2

It is one ordered structure, in space group P1.

Bader's analysis divides space at the surfaces across which the electron density has no gradient, so that each nucleus has a basin. The basins were found in the density of all electrons, rebuilt from the projector-augmented waves, with the weights of Yu and Trinkle in critic2. The smooth valence density was then added up in them, since a grid can't resolve the cusps at the nuclei.

The cell has 56 atoms, and these vectors in Å, which fix the axes x, y and z and all fractional coordinates: a₁ = (9.7511, -0.0543, 0.0115); a₂ = (3.9271, 11.8790, 0.0292); a₃ = (2.2709, 3.1310, 12.7653). The density is that of r²SCAN+rVV10 in VASP at 600 eV, on a 2×2×2 mesh of k-points, and is tabulated on a grid of 180×216×240 points.

```
       N       E                     dE             d eps       ncg     rms          rms(c)
DAV:   1    -0.647997608211E+03   -0.64800E+03   -0.14555E+01  9344   0.206E+01    0.748E+00
DAV:   2    -0.647268505488E+03    0.72910E+00   -0.38808E+00  9640   0.211E+01    0.487E+00
DAV:   3    -0.647291306650E+03   -0.22801E-01   -0.79970E-01  9856   0.516E+00    0.267E+00
DAV:   4    -0.647295800508E+03   -0.44939E-02   -0.11998E-01  9656   0.213E+00    0.171E+00
DAV:   5    -0.647301528673E+03   -0.57282E-02   -0.45316E-02  9920   0.104E+00    0.313E-01
DAV:   6    -0.647301605201E+03   -0.76528E-04   -0.10129E-02  9896   0.602E-01    0.231E-01
DAV:   7    -0.647301299188E+03    0.30601E-03   -0.13033E-03  9248   0.183E-01    0.175E-01
DAV:   8    -0.647301024824E+03    0.27436E-03   -0.78308E-04  8848   0.114E-01    0.463E-02
DAV:   9    -0.647300985087E+03    0.39737E-04   -0.60725E-05  4552   0.748E-02    0.272E-02
DAV:  10    -0.647300957540E+03    0.27547E-04   -0.25001E-05  3888   0.653E-02    0.131E-02
DAV:  11    -0.647300940879E+03    0.16660E-04   -0.15409E-05  3648   0.495E-02
   1 F= -.64730094E+03 E0= -.64730094E+03  d E =-.197871E-16
```

This is critic2's table, with the atoms in order of atomic number. Volumes are in bohr³, each of 0.14818 Å³. The last column has the valence electrons in each basin, and the columns cp, ncp and mult, which label the sites, aren't used. Nor are Pop and Lap, the sums of the whole density and its Laplacian, which the cusps spoil.

```
* Integrated atomic properties
# Integrable properties 1 to 4
# Id   cp   ncp   Name  Z   mult     Volume            Pop             Lap          electrons
  1    1    1      Li   3   --   2.60536717E+01  2.09265184E+00  6.90777673E-01  2.09282321E+00
  2    2    2      Li   3   --   2.53673884E+01  2.09270286E+00  7.31644041E-02  2.09184806E+00
  3    3    3      Li   3   --   2.62345628E+01  2.08736857E+00  4.89563751E-02  2.08750292E+00
  4    4    4      Li   3   --   2.55576080E+01  2.09009196E+00 -1.06219195E-01  2.09021156E+00
  5    5    5      Cl   17  --   2.23536228E+02  1.74874337E+01 -5.60609076E-01  7.57718756E+00
  6    6    6      Cl   17  --   2.42537197E+02  1.73665348E+01  5.75969474E-02  7.52864715E+00
  7    7    7      Cl   17  --   2.20981656E+02  1.74078670E+01 -4.17926844E-01  7.51143083E+00
  8    8    8      Cl   17  --   2.03272473E+02  1.73953598E+01 -8.01687398E-01  7.64475330E+00
  9    9    9      Cl   17  --   1.74845552E+02  1.71236969E+01 -3.52415813E-01  7.38923620E+00
  10   10   10     Cl   17  --   2.33494617E+02  1.79738461E+01  3.25943731E-01  7.53258966E+00
  11   11   11     Cl   17  --   2.24847447E+02  1.75281953E+01 -4.38633965E-02  7.71379270E+00
  12   12   12     Cl   17  --   1.93106246E+02  1.75211417E+01  1.08896260E+00  7.39665305E+00
  13   13   13     Cl   17  --   2.19119079E+02  1.73066587E+01  1.09636646E-01  7.59506855E+00
  14   14   14     Cl   17  --   2.20326029E+02  1.73512048E+01 -1.84001902E+00  7.65612381E+00
  15   15   15     Cl   17  --   2.31203725E+02  1.75046102E+01 -7.21982574E-01  7.60592353E+00
  16   16   16     Cl   17  --   2.28074593E+02  1.75715278E+01  5.19178719E-02  7.51953303E+00
  17   17   17     Cl   17  --   2.39434273E+02  1.74011735E+01 -4.40504310E-01  7.58405357E+00
  18   18   18     Cl   17  --   1.78747884E+02  1.72701809E+01 -1.42930276E-01  7.39676798E+00
  19   19   19     Cl   17  --   2.37148478E+02  1.73284296E+01 -9.75606920E-01  7.54760819E+00
  20   20   20     Cl   17  --   2.00994662E+02  1.74542615E+01 -7.99821670E-01  7.61873009E+00
  21   21   21     Cl   17  --   1.96384787E+02  1.72353793E+01  4.19692503E-01  7.39363260E+00
  22   22   22     Cl   17  --   2.35654485E+02  1.75745046E+01  1.09479497E+00  7.61493667E+00
  23   23   23     Cl   17  --   2.18657930E+02  1.76122814E+01 -1.44434530E-01  7.62448528E+00
  24   24   24     Cl   17  --   2.42019762E+02  1.75719553E+01  1.49982588E-01  7.58958655E+00
  25   25   25     Cl   17  --   2.24989794E+02  1.75475371E+01 -1.08811323E+00  7.52013270E+00
  26   26   26     Cl   17  --   2.08248937E+02  1.74028640E+01 -4.27667795E-01  7.61609621E+00
  27   27   27     Cl   17  --   1.78105935E+02  1.71528529E+01 -1.56271148E+00  7.38951713E+00
  28   28   28     Cl   17  --   2.39228924E+02  1.73598372E+01 -5.19370243E-01  7.55785692E+00
  29   29   29     Cl   17  --   2.36505375E+02  1.73319680E+01 -1.73172634E+00  7.58909052E+00
  30   30   30     Cl   17  --   1.94671155E+02  1.73063060E+01  8.15303221E-01  7.39898982E+00
  31   31   31     Cl   17  --   2.21266631E+02  1.73569147E+01  2.79997935E-01  7.58349212E+00
  32   32   32     Cl   17  --   2.24486333E+02  1.74163469E+01  3.21383235E-01  7.65178212E+00
  33   33   33     Cl   17  --   2.29812275E+02  1.76634310E+01  2.40920139E-03  7.59756086E+00
  34   34   34     Cl   17  --   2.25798169E+02  1.76347212E+01 -7.93011973E-01  7.51115625E+00
  35   35   35     Cl   17  --   2.36664567E+02  1.73579254E+01 -1.15931075E-01  7.58103523E+00
  36   36   36     Cl   17  --   1.74218592E+02  1.71931099E+01  1.02164531E-01  7.39424300E+00
  37   37   37     Cl   17  --   2.38205925E+02  1.74838330E+01  5.16342864E-01  7.55770129E+00
  38   38   38     Cl   17  --   2.02147588E+02  1.82252516E+01 -1.83532041E+00  7.61575688E+00
  39   39   39     Cl   17  --   1.94283901E+02  1.71713137E+01  1.20202252E-01  7.40731336E+00
  40   40   40     Cl   17  --   2.33885403E+02  1.75738373E+01  6.98926945E-02  7.59852096E+00
  41   41   41     Pd   46  --   1.44188629E+02  4.78105560E+01  3.93719589E-01  1.77154372E+01
  42   42   42     Pd   46  --   1.34095940E+02  4.57754960E+01  1.93273174E+00  1.76453512E+01
  43   43   43     Pd   46  --   1.46686165E+02  4.57108513E+01  2.80330343E-01  1.77181036E+01
  44   44   44     Pd   46  --   1.32773131E+02  4.69359575E+01  2.68886631E+00  1.76431585E+01
  45   45   45     Pd   46  --   1.45813834E+02  4.42565542E+01 -3.73654075E-02  1.77174122E+01
  46   46   46     Pd   46  --   1.34350115E+02  4.42819959E+01  1.41112844E-01  1.76581525E+01
  47   47   47     Pd   46  --   1.44306361E+02  4.43261650E+01  1.20655111E-01  1.77024365E+01
  48   48   48     Pd   46  --   1.34300833E+02  4.40694999E+01 -5.47777795E-01  1.76615426E+01
  49   49   49     Sn   50  --   1.08653892E+02  4.67386854E+01  4.14107679E-02  1.22690278E+01
  50   50   50     Sn   50  --   1.26456202E+02  4.70843593E+01  1.94334456E-01  1.23624825E+01
  51   51   51     Sn   50  --   1.09398590E+02  4.72775217E+01 -4.82534091E-01  1.22691024E+01
  52   52   52     Sn   50  --   1.27758172E+02  4.67620941E+01  2.89842281E+00  1.23832877E+01
  53   53   53     Sn   50  --   1.08038621E+02  4.66849972E+01 -1.26335138E-01  1.22671882E+01
  54   54   54     Sn   50  --   1.28005161E+02  4.83946412E+01  1.43548691E+00  1.23749886E+01
  55   55   55     Sn   50  --   1.08647119E+02  4.68045997E+01 -1.04487854E-01  1.22825606E+01
  56   56   56     Sn   50  --   1.25992764E+02  4.67824524E+01  2.54180714E-01  1.23563968E+01
------------------------------------------------------------------------------------------------
  Sum                            9.98958537E+03  1.37622353E+03 -8.59950999E-12  5.20000000E+02
```

critic2 took 48.8 s, reading the grids included, with 16 threads (AMD EPYC).

The basins hold 520.000 of the cell's 520 valence electrons, and fill 1480.30 of its 1480.30 Å³. An atom's charge is the valence count that the calculation gives it, less the electrons N in its basin. Its radius is that of a sphere of the basin's volume.

| Site | Atoms | Fractional position | Valence | N | Charge (e) | Volume (Å³) | Radius (Å) |
| --- | --- | --- | --- | --- | --- | --- | --- |
| Li1 | 1 | 0.798 0.217 0.103 | 3 | 2.093 | +0.907 | 3.86 | 0.97 |
| Li2 | 1 | 0.757 0.098 0.658 | 3 | 2.092 | +0.908 | 3.76 | 0.96 |
| Li3 | 1 | 0.749 0.590 0.159 | 3 | 2.087 | +0.913 | 3.89 | 0.98 |
| Li4 | 1 | 0.756 0.604 0.650 | 3 | 2.090 | +0.910 | 3.79 | 0.97 |
| Sn1 | 1 | 0.890 0.011 0.421 | 14 | 12.269 | +1.731 | 16.10 | 1.57 |
| Sn2 | 1 | 0.350 0.256 0.134 | 14 | 12.363 | +1.637 | 18.74 | 1.65 |
| Sn3 | 1 | 0.891 0.018 0.920 | 14 | 12.269 | +1.731 | 16.21 | 1.57 |
| Sn4 | 1 | 0.348 0.761 0.628 | 14 | 12.383 | +1.617 | 18.93 | 1.65 |
| Sn5 | 1 | 0.897 0.514 0.414 | 14 | 12.267 | +1.733 | 16.01 | 1.56 |
| Sn6 | 1 | 0.351 0.768 0.126 | 14 | 12.375 | +1.625 | 18.97 | 1.65 |
| Sn7 | 1 | 0.905 0.521 0.906 | 14 | 12.283 | +1.717 | 16.10 | 1.57 |
| Sn8 | 1 | 0.353 0.263 0.626 | 14 | 12.356 | +1.644 | 18.67 | 1.65 |
| Pd1 | 1 | 0.154 0.903 0.417 | 18 | 17.715 | +0.285 | 21.37 | 1.72 |
| Pd2 | 1 | 0.140 0.931 0.164 | 18 | 17.645 | +0.355 | 19.87 | 1.68 |
| Pd3 | 1 | 0.155 0.911 0.918 | 18 | 17.718 | +0.282 | 21.74 | 1.73 |
| Pd4 | 1 | 0.140 0.926 0.666 | 18 | 17.643 | +0.357 | 19.67 | 1.67 |
| Pd5 | 1 | 0.159 0.404 0.415 | 18 | 17.717 | +0.283 | 21.61 | 1.73 |
| Pd6 | 1 | 0.142 0.423 0.166 | 18 | 17.658 | +0.342 | 19.91 | 1.68 |
| Pd7 | 1 | 0.165 0.405 0.916 | 18 | 17.702 | +0.298 | 21.38 | 1.72 |
| Pd8 | 1 | 0.147 0.429 0.660 | 18 | 17.662 | +0.338 | 19.90 | 1.68 |
| Cl1 | 1 | 0.807 0.698 0.956 | 7 | 7.577 | -0.577 | 33.12 | 1.99 |
| Cl2 | 1 | 0.692 0.994 0.358 | 7 | 7.529 | -0.529 | 35.94 | 2.05 |
| Cl3 | 1 | 0.410 0.266 0.442 | 7 | 7.511 | -0.511 | 32.75 | 1.98 |
| Cl4 | 1 | 0.980 0.109 0.214 | 7 | 7.645 | -0.645 | 30.12 | 1.93 |
| Cl5 | 1 | 0.093 0.299 0.323 | 7 | 7.389 | -0.389 | 25.91 | 1.84 |
| Cl6 | 1 | 0.382 0.060 0.208 | 7 | 7.533 | -0.533 | 34.60 | 2.02 |
| Cl7 | 1 | 0.832 0.414 0.091 | 7 | 7.714 | -0.714 | 33.32 | 2.00 |
| Cl8 | 1 | 0.199 0.029 0.499 | 7 | 7.397 | -0.397 | 28.62 | 1.90 |
| Cl9 | 1 | 0.803 0.197 0.457 | 7 | 7.595 | -0.595 | 32.47 | 1.98 |
| Cl10 | 1 | 0.830 0.919 0.606 | 7 | 7.656 | -0.656 | 32.65 | 1.98 |
| Cl11 | 1 | 0.568 0.781 0.664 | 7 | 7.606 | -0.606 | 34.26 | 2.01 |
| Cl12 | 1 | 0.410 0.777 0.941 | 7 | 7.519 | -0.519 | 33.80 | 2.01 |
| Cl13 | 1 | 0.696 0.997 0.851 | 7 | 7.584 | -0.584 | 35.48 | 2.04 |
| Cl14 | 1 | 0.096 0.803 0.825 | 7 | 7.397 | -0.397 | 26.49 | 1.85 |
| Cl15 | 1 | 0.381 0.066 0.702 | 7 | 7.548 | -0.548 | 35.14 | 2.03 |
| Cl16 | 1 | 0.976 0.104 0.708 | 7 | 7.619 | -0.619 | 29.78 | 1.92 |
| Cl17 | 1 | 0.206 0.529 0.001 | 7 | 7.394 | -0.394 | 29.10 | 1.91 |
| Cl18 | 1 | 0.560 0.282 0.182 | 7 | 7.615 | -0.615 | 34.92 | 2.03 |
| Cl19 | 1 | 0.803 0.218 0.924 | 7 | 7.625 | -0.625 | 32.40 | 1.98 |
| Cl20 | 1 | 0.698 0.492 0.349 | 7 | 7.590 | -0.590 | 35.86 | 2.05 |
| Cl21 | 1 | 0.406 0.765 0.443 | 7 | 7.520 | -0.520 | 33.34 | 2.00 |
| Cl22 | 1 | 0.970 0.603 0.206 | 7 | 7.616 | -0.616 | 30.86 | 1.95 |
| Cl23 | 1 | 0.093 0.803 0.318 | 7 | 7.389 | -0.389 | 26.39 | 1.85 |
| Cl24 | 1 | 0.380 0.570 0.197 | 7 | 7.558 | -0.558 | 35.45 | 2.04 |
| Cl25 | 1 | 0.814 0.951 0.101 | 7 | 7.589 | -0.589 | 35.05 | 2.03 |
| Cl26 | 1 | 0.204 0.533 0.493 | 7 | 7.399 | -0.399 | 28.85 | 1.90 |
| Cl27 | 1 | 0.803 0.700 0.447 | 7 | 7.583 | -0.583 | 32.79 | 1.99 |
| Cl28 | 1 | 0.829 0.424 0.598 | 7 | 7.652 | -0.652 | 33.27 | 2.00 |
| Cl29 | 1 | 0.570 0.279 0.671 | 7 | 7.598 | -0.598 | 34.05 | 2.01 |
| Cl30 | 1 | 0.412 0.264 0.949 | 7 | 7.511 | -0.511 | 33.46 | 2.00 |
| Cl31 | 1 | 0.701 0.506 0.843 | 7 | 7.581 | -0.581 | 35.07 | 2.03 |
| Cl32 | 1 | 0.105 0.303 0.818 | 7 | 7.394 | -0.394 | 25.82 | 1.83 |
| Cl33 | 1 | 0.383 0.563 0.704 | 7 | 7.558 | -0.558 | 35.30 | 2.03 |
| Cl34 | 1 | 0.979 0.610 0.704 | 7 | 7.616 | -0.616 | 29.96 | 1.93 |
| Cl35 | 1 | 0.196 0.040 0.999 | 7 | 7.407 | -0.407 | 28.79 | 1.90 |
| Cl36 | 1 | 0.573 0.778 0.169 | 7 | 7.598 | -0.598 | 34.66 | 2.02 |

For an error bar the charges were found again in r²SCAN with lighter settings: 500 eV, a 1×1×1 mesh, a grid of 144×180×192 points and no rVV10.

```
* Integrated atomic properties
# Integrable properties 1 to 4
# Id   cp   ncp   Name  Z   mult     Volume            Pop             Lap          electrons
  1    1    1      Li   3   --   2.62193005E+01  2.09463068E+00 -1.15637699E-02  2.09335319E+00
  2    2    2      Li   3   --   2.55682875E+01  2.09178984E+00  2.36799699E-02  2.09239383E+00
  3    3    3      Li   3   --   2.64394471E+01  2.08756180E+00  8.21244796E-02  2.08800868E+00
  4    4    4      Li   3   --   2.57520119E+01  2.09055759E+00  8.18498504E-02  2.09071421E+00
  5    5    5      Cl   17  --   2.23596283E+02  1.71649094E+01  1.42371068E-01  7.57759907E+00
  6    6    6      Cl   17  --   2.42523803E+02  1.72678014E+01 -2.05052564E+00  7.52804827E+00
  7    7    7      Cl   17  --   2.20709623E+02  1.97428110E+01  1.81975963E+00  7.50984947E+00
  8    8    8      Cl   17  --   2.03397932E+02  1.79363031E+01  9.37220212E-01  7.64797261E+00
  9    9    9      Cl   17  --   1.75013458E+02  1.73458587E+01  6.38461814E-01  7.39139450E+00
  10   10   10     Cl   17  --   2.33570306E+02  1.83242039E+01 -1.43242632E-01  7.53324608E+00
  11   11   11     Cl   17  --   2.24763803E+02  1.72721073E+01 -1.91395837E-01  7.71179727E+00
  12   12   12     Cl   17  --   1.93347684E+02  1.73567637E+01  1.04966722E+00  7.39930890E+00
  13   13   13     Cl   17  --   2.19146360E+02  1.72904475E+01 -2.50116376E+00  7.59561154E+00
  14   14   14     Cl   17  --   2.20233436E+02  1.71413339E+01 -3.52175189E+00  7.65338177E+00
  15   15   15     Cl   17  --   2.31045935E+02  1.71286863E+01 -2.86563899E+00  7.60371022E+00
  16   16   16     Cl   17  --   2.27820218E+02  1.75322750E+01 -9.16122141E-01  7.51792682E+00
  17   17   17     Cl   17  --   2.39400690E+02  1.72453559E+01  7.51269306E-01  7.58316850E+00
  18   18   18     Cl   17  --   1.78884678E+02  1.69369265E+01  8.93811297E-01  7.39852139E+00
  19   19   19     Cl   17  --   2.37230843E+02  1.73691398E+01 -3.87984380E-01  7.54802229E+00
  20   20   20     Cl   17  --   2.01150479E+02  1.74322246E+01  1.14451776E+00  7.62250178E+00
  21   21   21     Cl   17  --   1.96643245E+02  1.73749700E+01  8.04225970E-01  7.39659251E+00
  22   22   22     Cl   17  --   2.35406093E+02  1.74413987E+01 -4.71034883E-02  7.61225762E+00
  23   23   23     Cl   17  --   2.18701887E+02  1.71881506E+01 -5.06288375E-02  7.62481033E+00
  24   24   24     Cl   17  --   2.42007871E+02  1.72472414E+01 -2.49822537E-01  7.58882026E+00
  25   25   25     Cl   17  --   2.24747366E+02  1.73741972E+01  4.69727790E-01  7.51870632E+00
  26   26   26     Cl   17  --   2.08394261E+02  1.71680658E+01  8.06971400E-02  7.61870340E+00
  27   27   27     Cl   17  --   1.78244317E+02  1.70153136E+01 -1.24907642E+00  7.39148966E+00
  28   28   28     Cl   17  --   2.39273695E+02  1.72668298E+01 -4.62875182E-01  7.55810187E+00
  29   29   29     Cl   17  --   2.36475864E+02  1.71716404E+01 -2.50404380E+00  7.58800814E+00
  30   30   30     Cl   17  --   1.94933887E+02  1.72941274E+01  1.69823812E-01  7.40187041E+00
  31   31   31     Cl   17  --   2.21312490E+02  1.75269539E+01  1.06258316E+00  7.58403403E+00
  32   32   32     Cl   17  --   2.24403390E+02  1.74205077E+01 -2.20234599E+00  7.64974865E+00
  33   33   33     Cl   17  --   2.29609920E+02  1.83119262E+01 -1.25602855E+00  7.59536691E+00
  34   34   34     Cl   17  --   2.25549679E+02  1.72368849E+01  6.12935226E-01  7.50967425E+00
  35   35   35     Cl   17  --   2.36617394E+02  2.02371512E+01 -1.57652076E+00  7.58023231E+00
  36   36   36     Cl   17  --   1.74324319E+02  1.76014766E+01 -9.68334030E-01  7.39627256E+00
  37   37   37     Cl   17  --   2.38286110E+02  1.74759001E+01 -1.65230735E+00  7.55812078E+00
  38   38   38     Cl   17  --   2.02257460E+02  1.90559518E+01 -6.48587668E-01  7.61820893E+00
  39   39   39     Cl   17  --   1.94550849E+02  1.76753210E+01  2.00033113E+00  7.41008662E+00
  40   40   40     Cl   17  --   2.33780266E+02  1.71721887E+01 -1.14465710E+00  7.59669762E+00
  41   41   41     Pd   46  --   1.43849532E+02  4.46420267E+01 -1.01847656E+00  1.77081762E+01
  42   42   42     Pd   46  --   1.33808730E+02  4.39606156E+01  1.52942560E+00  1.76386382E+01
  43   43   43     Pd   46  --   1.46336226E+02  4.46048648E+01 -7.30462596E-01  1.77111550E+01
  44   44   44     Pd   46  --   1.32530706E+02  4.42111823E+01  1.20540904E+00  1.76369309E+01
  45   45   45     Pd   46  --   1.45458158E+02  4.41208553E+01  2.13431971E-01  1.77102799E+01
  46   46   46     Pd   46  --   1.34111448E+02  4.41468365E+01 -1.78088895E-02  1.76519349E+01
  47   47   47     Pd   46  --   1.43929098E+02  4.65549059E+01 -1.13911226E+00  1.76951871E+01
  48   48   48     Pd   46  --   1.34043343E+02  4.63734266E+01  3.83427983E+00  1.76549725E+01
  49   49   49     Sn   50  --   1.08683617E+02  5.40012355E+01  4.01205151E+00  1.22733007E+01
  50   50   50     Sn   50  --   1.26741051E+02  4.66605286E+01  1.17218124E-01  1.23688386E+01
  51   51   51     Sn   50  --   1.09426305E+02  4.64162040E+01  2.54683437E-02  1.22733645E+01
  52   52   52     Sn   50  --   1.28045732E+02  4.69544154E+01  3.60987884E+00  1.23899319E+01
  53   53   53     Sn   50  --   1.08091498E+02  4.64270822E+01 -1.02377240E+00  1.22719999E+01
  54   54   54     Sn   50  --   1.28234501E+02  4.65386401E+01  1.26596330E+00  1.23806819E+01
  55   55   55     Sn   50  --   1.08715962E+02  4.73531163E+01  8.40072008E-01  1.22876828E+01
  56   56   56     Sn   50  --   1.26244520E+02  4.70047781E+01  1.11309805E+00  1.23625941E+01
------------------------------------------------------------------------------------------------
  Sum                            9.98958537E+03  1.38107860E+03 -1.12581056E-11  5.20000002E+02
```

critic2 took 25.7 s, reading the grids included, with 16 threads (AMD EPYC).

Then they were found with those settings in the hybrid HSE06.

```
       N       E                     dE             d eps       ncg     rms          rms(c)
DAV:   1    -0.226468274928E+03   -0.22647E+03   -0.95213E+00   912   0.139E+01    0.475E+00
DAV:   2    -0.226647510702E+03   -0.17924E+00   -0.11971E+00  1088   0.620E+00    0.393E+00
DAV:   3    -0.226669865734E+03   -0.22355E-01   -0.14709E-01   976   0.217E+00    0.351E+00
DAV:   4    -0.226673141590E+03   -0.32759E-02   -0.34376E-02   800   0.110E+00    0.260E+00
DAV:   5    -0.226673296232E+03   -0.15464E-03   -0.75077E-03   416   0.656E-01    0.199E+00
DAV:   6    -0.226673095569E+03    0.20066E-03   -0.30743E-03   368   0.571E-01    0.150E+00
DAV:   7    -0.226673037147E+03    0.58422E-04   -0.24761E-03   352   0.557E-01    0.114E+00
DAV:   8    -0.226673058394E+03   -0.21247E-04   -0.17507E-03   320   0.520E-01    0.869E-01
DAV:   9    -0.226673151048E+03   -0.92654E-04   -0.16185E-03   320   0.543E-01    0.659E-01
DAV:  10    -0.226673284297E+03   -0.13325E-03   -0.15731E-03   320   0.506E-01    0.506E-01
DAV:  11    -0.226673432110E+03   -0.14781E-03   -0.14522E-03   320   0.518E-01    0.385E-01
DAV:  12    -0.226673580381E+03   -0.14827E-03   -0.13429E-03   320   0.474E-01    0.297E-01
DAV:  13    -0.226673720562E+03   -0.14018E-03   -0.12236E-03   320   0.477E-01    0.228E-01
DAV:  14    -0.226673846347E+03   -0.12578E-03   -0.10844E-03   320   0.432E-01
   1 F= -.22667385E+03 E0= -.22667385E+03  d E =-.872014E-61
```

```
* Integrated atomic properties
# Integrable properties 1 to 4
# Id   cp   ncp   Name  Z   mult     Volume            Pop             Lap          electrons
  1    1    1      Li   3   --   2.65584183E+01  2.09950723E+00 -6.95496780E-02  2.09796044E+00
  2    2    2      Li   3   --   2.59117619E+01  2.09689482E+00  1.35421151E-02  2.09722620E+00
  3    3    3      Li   3   --   2.68348150E+01  2.09307057E+00  8.11619219E-02  2.09319421E+00
  4    4    4      Li   3   --   2.61230569E+01  2.09604485E+00  1.14080468E-01  2.09588689E+00
  5    5    5      Cl   17  --   2.23529952E+02  1.71651613E+01  1.21816218E-01  7.57769186E+00
  6    6    6      Cl   17  --   2.42672774E+02  1.72685222E+01 -1.93129323E+00  7.52898103E+00
  7    7    7      Cl   17  --   2.20919940E+02  1.97455071E+01  2.07530677E+00  7.51288392E+00
  8    8    8      Cl   17  --   2.03674484E+02  1.79422317E+01  7.98927155E-01  7.65372633E+00
  9    9    9      Cl   17  --   1.75047744E+02  1.73475039E+01  5.25442403E-01  7.39309991E+00
  10   10   10     Cl   17  --   2.33962214E+02  1.83278204E+01 -8.65760644E-02  7.53768134E+00
  11   11   11     Cl   17  --   2.25004947E+02  1.72773989E+01 -1.38776752E-01  7.71648674E+00
  12   12   12     Cl   17  --   1.93494650E+02  1.73574140E+01  9.86127830E-01  7.40032746E+00
  13   13   13     Cl   17  --   2.19094183E+02  1.72913069E+01 -2.32487735E+00  7.59626204E+00
  14   14   14     Cl   17  --   2.20536844E+02  1.71474780E+01 -3.37173891E+00  7.65919970E+00
  15   15   15     Cl   17  --   2.31041315E+02  1.71304901E+01 -2.99501703E+00  7.60551231E+00
  16   16   16     Cl   17  --   2.28070475E+02  1.75350732E+01 -7.18005553E-01  7.52118861E+00
  17   17   17     Cl   17  --   2.39470610E+02  1.72447985E+01  7.53156450E-01  7.58273374E+00
  18   18   18     Cl   17  --   1.78945453E+02  1.69389122E+01  8.82624213E-01  7.40071747E+00
  19   19   19     Cl   17  --   2.37698103E+02  1.73725433E+01 -4.40015815E-01  7.55211720E+00
  20   20   20     Cl   17  --   2.01577122E+02  1.74395332E+01  2.17741977E+00  7.62971798E+00
  21   21   21     Cl   17  --   1.96803856E+02  1.73759257E+01  6.40987304E-01  7.39787353E+00
  22   22   22     Cl   17  --   2.35448412E+02  1.74433686E+01 -1.52401293E-01  7.61425648E+00
  23   23   23     Cl   17  --   2.18553695E+02  1.71880569E+01 -1.99409381E-01  7.62463266E+00
  24   24   24     Cl   17  --   2.42068605E+02  1.72463738E+01 -4.15178068E-01  7.58768657E+00
  25   25   25     Cl   17  --   2.25016539E+02  1.73771080E+01  6.07639791E-01  7.52190787E+00
  26   26   26     Cl   17  --   2.08860426E+02  1.71749317E+01  1.68986558E-02  7.62541657E+00
  27   27   27     Cl   17  --   1.78302022E+02  1.70174093E+01 -1.06250496E+00  7.39379943E+00
  28   28   28     Cl   17  --   2.39728698E+02  1.72706164E+01 -4.77075828E-01  7.56243687E+00
  29   29   29     Cl   17  --   2.36968632E+02  1.71790184E+01 -2.32040992E+00  7.59548277E+00
  30   30   30     Cl   17  --   1.95081489E+02  1.72948715E+01  2.26477909E-01  7.40282837E+00
  31   31   31     Cl   17  --   2.21233598E+02  1.75273884E+01  5.12830136E-01  7.58413720E+00
  32   32   32     Cl   17  --   2.24732640E+02  1.74267064E+01 -2.35606714E+00  7.65558499E+00
  33   33   33     Cl   17  --   2.29605982E+02  1.83136950E+01 -1.44118079E+00  7.59726296E+00
  34   34   34     Cl   17  --   2.25831681E+02  1.72398147E+01  4.17286151E-01  7.51309541E+00
  35   35   35     Cl   17  --   2.36714607E+02  2.02365714E+01 -1.54910111E+00  7.57954927E+00
  36   36   36     Cl   17  --   1.74368856E+02  1.76029369E+01 -1.05136488E+00  7.39790975E+00
  37   37   37     Cl   17  --   2.38759549E+02  1.74799874E+01 -1.51600774E+00  7.56288013E+00
  38   38   38     Cl   17  --   2.02669462E+02  1.90623130E+01 -1.43765324E+00  7.62439824E+00
  39   39   39     Cl   17  --   1.94734097E+02  1.76758782E+01  2.08815140E+00  7.41108816E+00
  40   40   40     Cl   17  --   2.33781247E+02  1.71739760E+01 -1.24685123E+00  7.59855632E+00
  41   41   41     Pd   46  --   1.43536955E+02  4.46512641E+01 -1.00769342E+00  1.77171038E+01
  42   42   42     Pd   46  --   1.33541292E+02  4.39593227E+01  1.32424477E+00  1.76372198E+01
  43   43   43     Pd   46  --   1.45988786E+02  4.46135353E+01 -6.76719884E-01  1.77194646E+01
  44   44   44     Pd   46  --   1.32279438E+02  4.42100493E+01  1.28717694E+00  1.76356219E+01
  45   45   45     Pd   46  --   1.45103133E+02  4.41290405E+01  2.27544263E-01  1.77181548E+01
  46   46   46     Pd   46  --   1.33848301E+02  4.41461132E+01  5.73826869E-02  1.76510279E+01
  47   47   47     Pd   46  --   1.43521864E+02  4.65606269E+01 -1.12911356E+00  1.77005661E+01
  48   48   48     Pd   46  --   1.33806211E+02  4.63739662E+01  3.58544988E+00  1.76553481E+01
  49   49   49     Sn   50  --   1.08197230E+02  5.39855380E+01  4.25720380E+00  1.22572997E+01
  50   50   50     Sn   50  --   1.25873663E+02  4.66408843E+01  3.81279534E-01  1.23491752E+01
  51   51   51     Sn   50  --   1.08879548E+02  4.63988374E+01  1.69521612E-01  1.22559387E+01
  52   52   52     Sn   50  --   1.27155181E+02  4.69350077E+01  4.17657413E+00  1.23705017E+01
  53   53   53     Sn   50  --   1.07590403E+02  4.64104286E+01 -1.02165508E+00  1.22552537E+01
  54   54   54     Sn   50  --   1.27288123E+02  4.65185591E+01  1.12762670E+00  1.23606300E+01
  55   55   55     Sn   50  --   1.08220461E+02  4.73367292E+01  9.25516272E-01  1.22709702E+01
  56   56   56     Sn   50  --   1.25321827E+02  4.69846138E+01  5.76840669E-01  1.23423471E+01
------------------------------------------------------------------------------------------------
  Sum                            9.98958537E+03  1.38107868E+03 -9.11681841E-12  5.20000002E+02
```

The error bar is the root of the sum of the squares of the two changes in each element's mean. It covers the settings and the choice between these two functionals, and not the choice of how to divide space.

| Element | First run (e) | Lighter settings (e) | HSE06 (e) | ± |
| --- | --- | --- | --- | --- |
| Li | +0.909 | +0.909 | +0.904 | 0.005 |
| Sn | +1.679 | +1.674 | +1.692 | 0.019 |
| Pd | +0.317 | +0.324 | +0.321 | 0.008 |
| Cl | -0.545 | -0.545 | -0.548 | 0.003 |

Hirshfeld's rule divides space otherwise. It shares the density at each point among the atoms in proportion to their free, neutral densities, and usually gives smaller charges. Here it was applied to the smooth valence density of the first run.

```
* Integrated atomic properties
# Integrable properties 1 to 4
# Id   cp   ncp   Name  Z   mult     Volume            Pop             Lap          electrons
  1    1    1      Li   3   --   1.43920445E+02  2.91551454E+00  1.92326441E+00  2.90055866E+00
  2    2    2      Li   3   --   1.28684583E+02  2.93552895E+00  1.98347929E+00  2.91854370E+00
  3    3    3      Li   3   --   1.36673576E+02  2.92135945E+00  1.97929208E+00  2.90647385E+00
  4    4    4      Li   3   --   1.31562200E+02  2.92989006E+00  1.98191558E+00  2.91424473E+00
  5    5    5      Cl   17  --   1.83323968E+02  1.70318316E+01 -8.29115008E-01  7.12289229E+00
  6    6    6      Cl   17  --   2.08344697E+02  1.69862759E+01 -6.26160945E-01  7.14815500E+00
  7    7    7      Cl   17  --   1.89588545E+02  1.70222953E+01 -5.84856688E-01  7.12636273E+00
  8    8    8      Cl   17  --   1.62518725E+02  1.69614455E+01 -7.91705050E-01  7.21555782E+00
  9    9    9      Cl   17  --   1.56910666E+02  1.68541296E+01 -1.85202887E-01  7.12195628E+00
  10   10   10     Cl   17  --   1.98335671E+02  1.75960684E+01 -6.27202009E-01  7.15455441E+00
  11   11   11     Cl   17  --   1.69618457E+02  1.69820332E+01 -1.11850260E+00  7.17284554E+00
  12   12   12     Cl   17  --   1.73720868E+02  1.72688235E+01 -1.49684503E-01  7.14646445E+00
  13   13   13     Cl   17  --   1.79371977E+02  1.68464220E+01 -8.44849403E-01  7.13645280E+00
  14   14   14     Cl   17  --   1.76984951E+02  1.68756974E+01 -9.00937762E-01  7.18411305E+00
  15   15   15     Cl   17  --   1.86052964E+02  1.70263800E+01 -8.66915397E-01  7.13040616E+00
  16   16   16     Cl   17  --   1.95001670E+02  1.71858868E+01 -5.93054469E-01  7.13441031E+00
  17   17   17     Cl   17  --   1.99523341E+02  1.69455785E+01 -8.19818674E-01  7.13032289E+00
  18   18   18     Cl   17  --   1.60054192E+02  1.70051205E+01 -1.77947254E-01  7.13395800E+00
  19   19   19     Cl   17  --   1.96514242E+02  1.69313589E+01 -6.85141959E-01  7.15046854E+00
  20   20   20     Cl   17  --   1.67421248E+02  1.70406757E+01 -7.30103408E-01  7.20950022E+00
  21   21   21     Cl   17  --   1.76470802E+02  1.69865782E+01 -1.37048267E-01  7.14694730E+00
  22   22   22     Cl   17  --   1.84439574E+02  1.70864061E+01 -9.01832890E-01  7.13004983E+00
  23   23   23     Cl   17  --   1.75135207E+02  1.71218715E+01 -8.99939044E-01  7.13745582E+00
  24   24   24     Cl   17  --   1.99312393E+02  1.71076812E+01 -8.42005250E-01  7.12744692E+00
  25   25   25     Cl   17  --   1.92522988E+02  1.71607191E+01 -5.96311185E-01  7.13383980E+00
  26   26   26     Cl   17  --   1.72855342E+02  1.69777959E+01 -7.56898006E-01  7.19509498E+00
  27   27   27     Cl   17  --   1.60640068E+02  1.68914993E+01 -1.61738314E-01  7.13039572E+00
  28   28   28     Cl   17  --   1.96054645E+02  1.69576666E+01 -7.03555820E-01  7.15569004E+00
  29   29   29     Cl   17  --   1.95017109E+02  1.69227468E+01 -7.46128077E-01  7.18034599E+00
  30   30   30     Cl   17  --   1.74597754E+02  1.70545797E+01 -1.47349512E-01  7.14937782E+00
  31   31   31     Cl   17  --   1.81750056E+02  1.68969061E+01 -8.36345647E-01  7.12506149E+00
  32   32   32     Cl   17  --   1.80298116E+02  1.69430112E+01 -8.96898284E-01  7.18184838E+00
  33   33   33     Cl   17  --   1.85276664E+02  1.71870969E+01 -8.62433405E-01  7.12379606E+00
  34   34   34     Cl   17  --   1.92815545E+02  1.72482154E+01 -5.91942912E-01  7.12518587E+00
  35   35   35     Cl   17  --   1.95085806E+02  1.68949389E+01 -8.43927240E-01  7.11998117E+00
  36   36   36     Cl   17  --   1.55752445E+02  1.69194177E+01 -1.91591378E-01  7.12286801E+00
  37   37   37     Cl   17  --   1.96768077E+02  1.70863057E+01 -6.94633274E-01  7.16014365E+00
  38   38   38     Cl   17  --   1.66779633E+02  1.77867165E+01 -7.88431809E-01  7.18109421E+00
  39   39   39     Cl   17  --   1.72056755E+02  1.69097871E+01 -1.81001364E-01  7.14794708E+00
  40   40   40     Cl   17  --   1.89909084E+02  1.71003502E+01 -8.55836371E-01  7.12753839E+00
  41   41   41     Pd   46  --   1.45437154E+02  4.78415520E+01 -6.65771188E-01  1.77424421E+01
  42   42   42     Pd   46  --   1.38943771E+02  4.58468856E+01 -6.14723330E-01  1.77126622E+01
  43   43   43     Pd   46  --   1.47329687E+02  4.57399497E+01 -6.69930833E-01  1.77432304E+01
  44   44   44     Pd   46  --   1.37188460E+02  4.70072762E+01 -6.43454021E-01  1.77104479E+01
  45   45   45     Pd   46  --   1.46795282E+02  4.42858657E+01 -6.74651516E-01  1.77427330E+01
  46   46   46     Pd   46  --   1.37991238E+02  4.43426496E+01 -6.50551004E-01  1.77148380E+01
  47   47   47     Pd   46  --   1.45729180E+02  4.43635276E+01 -6.73612376E-01  1.77357902E+01
  48   48   48     Pd   46  --   1.38415078E+02  4.41269560E+01 -6.51311256E-01  1.77149994E+01
  49   49   49     Sn   50  --   2.05187550E+02  4.81216398E+01  2.64247444E+00  1.36545560E+01
  50   50   50     Sn   50  --   2.36386527E+02  4.83707680E+01  2.52216954E+00  1.36510684E+01
  51   51   51     Sn   50  --   2.07000205E+02  4.86566600E+01  2.62653826E+00  1.36509309E+01
  52   52   52     Sn   50  --   2.36025152E+02  4.80384262E+01  2.49874010E+00  1.36619935E+01
  53   53   53     Sn   50  --   2.03942922E+02  4.80627925E+01  2.63271905E+00  1.36479752E+01
  54   54   54     Sn   50  --   2.38523432E+02  4.96765419E+01  2.50080558E+00  1.36592783E+01
  55   55   55     Sn   50  --   2.01070356E+02  4.81625480E+01  2.60797262E+00  1.36434187E+01
  56   56   56     Sn   50  --   2.35954326E+02  4.80768902E+01  2.51168064E+00  1.36532862E+01
------------------------------------------------------------------------------------------------
  Sum                            9.98958537E+03  1.37622353E+03 -4.50735893E-10  5.20000000E+02
```

critic2 took 54.8 s, reading the grids included, with 16 threads (AMD EPYC).

| Element | Valence | Mean N | Hirshfeld charge (e) | Bader charge (e) |
| --- | --- | --- | --- | --- |
| Li | 3 | 2.910 | +0.090 | +0.909 |
| Sn | 14 | 13.653 | +0.347 | +1.679 |
| Pd | 18 | 17.727 | +0.273 | +0.317 |
| Cl | 7 | 7.148 | -0.148 | -0.545 |

The nominal charges are oxidation states that were assumed with the composition, and not calculated, so they need not be this structure's. Against them the mean Bader charges are Li +0.91 for +1 (91%), Sn +1.68 for +2 (84%), Pd +0.32 for +2 (16%) and Cl -0.54 for -1 (54%).

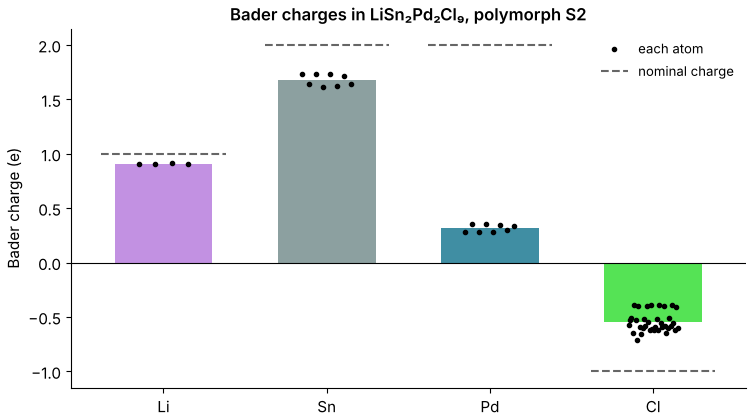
The Bader charge of each atom (dots) and each element's mean (bars), with the assumed nominal charges (dashed).

Neighbours are pairs with no third atom in the sphere that they span, and within 1.2 times either atom's nearest distance, with each distance scaled by the two covalent radii. A contact with under a fifth of the density of the densest one between the same elements is left out, as is one whose line dips twice. Along each pair's straight line the density of all electrons was interpolated, and its least value found. That lies close to the bond critical point of an unbent bond. It is low where closed shells touch, and higher where electrons are shared. Its place divides the distance into two radii.

| Pair | Distance (Å) | In the cell | Least density (e/Å³) | First radius (Å) | Second radius (Å) |
| --- | --- | --- | --- | --- | --- |
| Sn8–Pd8 | 2.492 | 1 | 0.550 | 1.22 | 1.27 |
| Sn4–Pd4 | 2.496 | 1 | 0.544 | 1.25 | 1.25 |
| Sn6–Pd2 | 2.496 | 1 | 0.544 | 1.22 | 1.27 |
| Sn2–Pd6 | 2.498 | 1 | 0.544 | 1.22 | 1.27 |
| Sn5–Pd5 | 2.504 | 1 | 0.545 | 1.23 | 1.28 |
| Sn7–Pd7 | 2.506 | 1 | 0.544 | 1.23 | 1.28 |
| Sn1–Pd1 | 2.507 | 1 | 0.543 | 1.23 | 1.28 |
| Sn3–Pd3 | 2.507 | 1 | 0.543 | 1.23 | 1.28 |
| Pd1–Cl23 | 2.305 | 1 | 0.606 | 1.11 | 1.20 |
| Pd7–Cl32 | 2.305 | 1 | 0.607 | 1.11 | 1.20 |
| Pd3–Cl14 | 2.307 | 1 | 0.605 | 1.11 | 1.20 |
| Pd2–Cl23 | 2.308 | 1 | 0.604 | 1.11 | 1.20 |
| Pd5–Cl5 | 2.308 | 1 | 0.604 | 1.11 | 1.20 |
| Pd8–Cl32 | 2.308 | 1 | 0.605 | 1.11 | 1.20 |
| Pd4–Cl14 | 2.311 | 1 | 0.599 | 1.11 | 1.20 |
| Pd6–Cl5 | 2.311 | 1 | 0.601 | 1.11 | 1.20 |
| Pd4–Cl8 | 2.316 | 1 | 0.595 | 1.11 | 1.20 |
| Pd8–Cl26 | 2.318 | 1 | 0.593 | 1.11 | 1.21 |
| Pd7–Cl17 | 2.319 | 1 | 0.589 | 1.11 | 1.21 |
| Pd6–Cl17 | 2.320 | 1 | 0.589 | 1.11 | 1.21 |
| Pd2–Cl35 | 2.321 | 1 | 0.588 | 1.11 | 1.21 |
| Pd1–Cl8 | 2.327 | 1 | 0.578 | 1.12 | 1.21 |
| Pd5–Cl26 | 2.327 | 1 | 0.578 | 1.12 | 1.21 |
| Pd3–Cl35 | 2.329 | 1 | 0.574 | 1.12 | 1.21 |
| Pd4–Cl16 | 2.463 | 1 | 0.428 | 1.18 | 1.28 |
| Pd6–Cl22 | 2.485 | 1 | 0.407 | 1.19 | 1.29 |
| Pd2–Cl4 | 2.487 | 1 | 0.405 | 1.19 | 1.29 |
| Pd8–Cl34 | 2.507 | 1 | 0.386 | 1.20 | 1.30 |
| Pd7–Cl30 | 2.531 | 1 | 0.364 | 1.21 | 1.32 |
| Pd5–Cl3 | 2.540 | 1 | 0.358 | 1.22 | 1.32 |
| Pd1–Cl21 | 2.544 | 1 | 0.354 | 1.22 | 1.32 |
| Pd3–Cl12 | 2.545 | 1 | 0.354 | 1.22 | 1.32 |
| Sn1–Cl2 | 2.323 | 1 | 0.630 | 1.09 | 1.23 |
| Sn2–Cl6 | 2.328 | 1 | 0.620 | 1.09 | 1.23 |
| Sn8–Cl15 | 2.337 | 1 | 0.608 | 1.10 | 1.24 |
| Sn6–Cl24 | 2.344 | 1 | 0.600 | 1.10 | 1.24 |
| Sn4–Cl33 | 2.347 | 1 | 0.596 | 1.10 | 1.24 |
| Sn7–Cl1 | 2.353 | 1 | 0.592 | 1.11 | 1.25 |
| Sn5–Cl27 | 2.357 | 1 | 0.587 | 1.11 | 1.25 |
| Sn7–Cl31 | 2.365 | 1 | 0.580 | 1.11 | 1.25 |
| Sn1–Cl9 | 2.366 | 1 | 0.575 | 1.11 | 1.25 |
| Sn3–Cl13 | 2.366 | 1 | 0.578 | 1.11 | 1.25 |
| Sn5–Cl20 | 2.373 | 1 | 0.570 | 1.12 | 1.26 |
| Sn8–Cl29 | 2.373 | 1 | 0.564 | 1.12 | 1.26 |
| Sn4–Cl11 | 2.379 | 1 | 0.557 | 1.12 | 1.26 |
| Sn6–Cl36 | 2.379 | 1 | 0.558 | 1.12 | 1.26 |
| Sn2–Cl18 | 2.384 | 1 | 0.549 | 1.12 | 1.26 |
| Sn3–Cl19 | 2.392 | 1 | 0.544 | 1.12 | 1.27 |
| Sn3–Cl25 | 2.396 | 1 | 0.543 | 1.13 | 1.27 |
| Sn8–Cl3 | 2.415 | 1 | 0.521 | 1.14 | 1.28 |
| Sn2–Cl30 | 2.425 | 1 | 0.511 | 1.14 | 1.29 |
| Sn4–Cl21 | 2.425 | 1 | 0.511 | 1.14 | 1.29 |
| Sn6–Cl12 | 2.425 | 1 | 0.511 | 1.14 | 1.29 |
| Sn1–Cl10 | 2.471 | 1 | 0.465 | 1.16 | 1.31 |
| Sn5–Cl28 | 2.471 | 1 | 0.467 | 1.16 | 1.31 |
| Sn7–Cl7 | 2.556 | 1 | 0.391 | 1.20 | 1.35 |
| Sn7–Cl34 | 2.678 | 1 | 0.312 | 1.26 | 1.42 |
| Sn5–Cl22 | 2.742 | 1 | 0.276 | 1.29 | 1.45 |
| Sn1–Cl4 | 2.807 | 1 | 0.239 | 1.32 | 1.49 |
| Sn3–Cl16 | 2.812 | 1 | 0.241 | 1.32 | 1.49 |
| Li1–Cl4 | 2.335 | 1 | 0.136 | 0.79 | 1.54 |
| Li1–Cl19 | 2.371 | 1 | 0.124 | 0.81 | 1.56 |
| Li1–Cl18 | 2.375 | 1 | 0.116 | 0.81 | 1.57 |
| Li2–Cl16 | 2.380 | 1 | 0.122 | 0.81 | 1.57 |
| Li2–Cl10 | 2.393 | 1 | 0.118 | 0.81 | 1.58 |
| Li4–Cl28 | 2.402 | 1 | 0.117 | 0.79 | 1.61 |
| Li3–Cl22 | 2.410 | 1 | 0.113 | 0.80 | 1.61 |
| Li4–Cl34 | 2.429 | 1 | 0.107 | 0.80 | 1.63 |
| Li4–Cl11 | 2.439 | 1 | 0.103 | 0.83 | 1.61 |
| Li2–Cl29 | 2.458 | 1 | 0.098 | 0.84 | 1.62 |
| Li3–Cl7 | 2.468 | 1 | 0.096 | 0.84 | 1.63 |
| Li3–Cl36 | 2.468 | 1 | 0.096 | 0.81 | 1.65 |
| Li3–Cl20 | 2.534 | 1 | 0.083 | 0.84 | 1.70 |
| Li1–Cl7 | 2.543 | 1 | 0.077 | 0.86 | 1.68 |
| Li4–Cl31 | 2.578 | 1 | 0.074 | 0.85 | 1.73 |
| Li2–Cl13 | 2.579 | 1 | 0.074 | 0.85 | 1.73 |
| Li2–Cl9 | 2.652 | 1 | 0.063 | 0.88 | 1.78 |
| Li4–Cl27 | 2.655 | 1 | 0.063 | 0.88 | 1.78 |
| Li3–Cl1 | 2.720 | 1 | 0.054 | 0.90 | 1.82 |

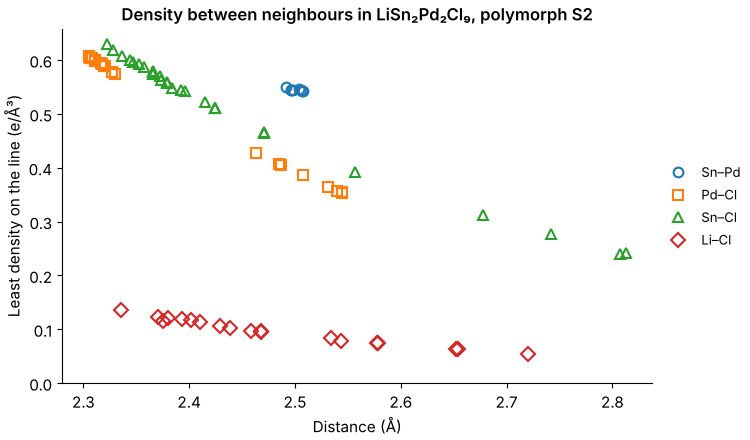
The least electron density on the straight line between each pair of neighbours, against their distance.

This is the density in e/Å³ along the densest contact of each pair of elements, against the share of the way from the first atom to the second.

| Share | Sn–Pd, 2.49 Å | Pd–Cl, 2.31 Å | Sn–Cl, 2.32 Å | Li–Cl, 2.34 Å |
| --- | --- | --- | --- | --- |
| 0.15 | 25 | 19.2 | 27.4 | 2.29 |
| 0.20 | 12.6 | 11.3 | 15.8 | 0.767 |
| 0.25 | 5.08 | 6.23 | 7.03 | 0.293 |
| 0.30 | 2.11 | 3.05 | 2.96 | 0.155 |
| 0.35 | 1.07 | 1.52 | 1.38 | 0.138 |
| 0.40 | 0.703 | 0.875 | 0.814 | 0.172 |
| 0.45 | 0.577 | 0.641 | 0.644 | 0.241 |
| 0.50 | 0.55 | 0.614 | 0.644 | 0.351 |
| 0.55 | 0.603 | 0.709 | 0.741 | 0.519 |
| 0.60 | 0.784 | 0.903 | 0.923 | 0.766 |
| 0.65 | 1.23 | 1.19 | 1.19 | 1.11 |
| 0.70 | 2.31 | 1.56 | 1.52 | 1.54 |
| 0.75 | 4.77 | 1.94 | 1.87 | 1.97 |
| 0.80 | 9.41 | 2.61 | 2.51 | 2.6 |
| 0.85 | 15.9 | 7.75 | 7.47 | 7.26 |

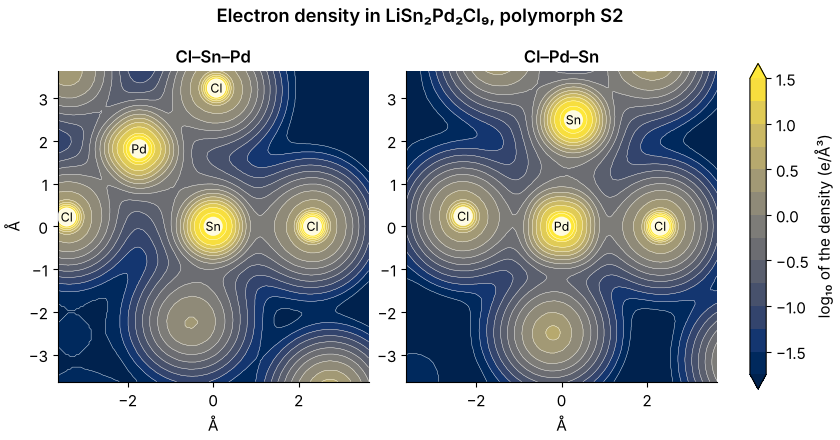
The density of all electrons in planes through Cl–Sn–Pd and Cl–Pd–Sn, with contours a quarter of a decade apart. Atoms within 0.35 Å of a plane are labelled.

The electron localisation function, ELF, is near 1 where electrons pair, 0.5 in a uniform gas, and near 0 between closed shells. It was found from the smooth valence orbitals on a grid of 60×80×80 points, so it is only qualitative near a nucleus, and means nothing inside the cores. These are its values along the same lines.

| Share | Sn–Pd | Pd–Cl | Sn–Cl | Li–Cl |
| --- | --- | --- | --- | --- |
| 0.25 | 0.15 | 0.56 | 0.08 | 0.19 |
| 0.30 | 0.30 | 0.43 | 0.18 | 0.02 |
| 0.35 | 0.40 | 0.27 | 0.26 | 0.04 |
| 0.40 | 0.44 | 0.17 | 0.30 | 0.28 |
| 0.45 | 0.45 | 0.17 | 0.35 | 0.67 |
| 0.50 | 0.44 | 0.33 | 0.51 | 0.84 |
| 0.55 | 0.35 | 0.59 | 0.69 | 0.88 |
| 0.60 | 0.28 | 0.78 | 0.79 | 0.90 |
| 0.65 | 0.29 | 0.85 | 0.81 | 0.90 |
| 0.70 | 0.40 | 0.85 | 0.80 | 0.90 |
| 0.75 | 0.52 | 0.81 | 0.74 | 0.86 |

| Pair | Mean ELF where the density is least |
| --- | --- |
| Sn–Pd | 0.46 |
| Pd–Cl | 0.22 |
| Sn–Cl | 0.35 |
| Li–Cl | 0.02 |

Its maxima above 0.6 that lie over 0.45 Å from every nucleus mark bonding pairs, lone pairs, or the closed outer shell of an anion or a cation. One this close to a heavy atom can lie inside its core. In a void with almost no density the function is unreliable. Those over 0.5 Å beyond the nearest atom's covalent radius aren't listed. This is the highest beside each site.

| Nearest site | ELF | Fractional position | Distance (Å) | Next nearest | Its distance (Å) |
| --- | --- | --- | --- | --- | --- |
| Cl17 | 0.92 | 0.150 0.588 0.000 | 0.77 | Pd6 | 2.58 |
| Cl5 | 0.92 | 0.150 0.238 0.338 | 0.79 | Pd5 | 2.60 |
| Cl8 | 0.92 | 0.133 0.088 0.488 | 0.81 | Pd4 | 2.66 |
| Cl23 | 0.92 | 0.150 0.738 0.325 | 0.82 | Pd1 | 2.70 |
| Cl14 | 0.92 | 0.017 0.812 0.825 | 0.74 | Pd4 | 2.54 |
| Cl35 | 0.92 | 0.133 0.100 0.988 | 0.80 | Pd2 | 2.68 |
| Cl32 | 0.92 | 0.167 0.250 0.825 | 0.74 | Pd7 | 2.56 |
| Cl26 | 0.92 | 0.133 0.588 0.488 | 0.80 | Pd8 | 2.58 |
| Cl3 | 0.91 | 0.467 0.300 0.425 | 0.76 | Sn8 | 2.69 |
| Cl30 | 0.91 | 0.467 0.300 0.925 | 0.77 | Sn2 | 2.79 |
| Cl12 | 0.91 | 0.467 0.812 0.925 | 0.78 | Sn6 | 2.71 |
| Cl21 | 0.91 | 0.417 0.700 0.438 | 0.81 | Sn4 | 2.77 |
| Cl36 | 0.91 | 0.583 0.838 0.138 | 0.78 | Sn6 | 2.71 |
| Cl29 | 0.91 | 0.583 0.338 0.638 | 0.78 | Sn8 | 2.73 |
| Cl11 | 0.91 | 0.583 0.838 0.625 | 0.79 | Sn4 | 2.74 |
| Cl4 | 0.91 | 0.033 0.138 0.225 | 0.77 | Pd2 | 2.77 |
| Cl19 | 0.91 | 0.833 0.262 0.875 | 0.81 | Cl32 | 2.79 |
| Cl20 | 0.91 | 0.633 0.512 0.388 | 0.77 | Sn5 | 2.66 |
| Cl34 | 0.91 | 0.017 0.662 0.688 | 0.81 | Pd8 | 2.90 |
| Cl31 | 0.91 | 0.633 0.538 0.875 | 0.78 | Sn7 | 2.69 |
| Cl16 | 0.91 | 0.017 0.150 0.700 | 0.76 | Pd4 | 2.83 |
| Cl13 | 0.91 | 0.683 0.938 0.875 | 0.77 | Sn3 | 2.74 |
| Cl2 | 0.91 | 0.717 0.988 0.300 | 0.79 | Sn1 | 2.66 |
| Cl22 | 0.91 | 0.017 0.650 0.188 | 0.82 | Pd6 | 2.79 |
| Cl18 | 0.91 | 0.550 0.350 0.162 | 0.80 | Li1 | 2.62 |
| Cl1 | 0.91 | 0.867 0.725 0.962 | 0.79 | Sn7 | 2.76 |
| Cl9 | 0.91 | 0.867 0.225 0.450 | 0.79 | Sn1 | 2.74 |
| Cl27 | 0.91 | 0.867 0.725 0.438 | 0.76 | Sn5 | 2.66 |
| Cl6 | 0.91 | 0.467 0.038 0.212 | 0.79 | Sn2 | 2.60 |
| Cl15 | 0.91 | 0.367 0.062 0.762 | 0.79 | Sn8 | 2.63 |
| Cl33 | 0.91 | 0.467 0.538 0.700 | 0.78 | Sn4 | 2.64 |
| Cl24 | 0.90 | 0.333 0.562 0.250 | 0.77 | Sn6 | 2.68 |
| Cl10 | 0.90 | 0.783 0.875 0.612 | 0.79 | Cl11 | 2.62 |
| Cl28 | 0.90 | 0.883 0.362 0.612 | 0.78 | Sn5 | 2.80 |
| Cl25 | 0.90 | 0.817 0.888 0.112 | 0.76 | Sn3 | 2.75 |
| Cl7 | 0.90 | 0.900 0.388 0.125 | 0.80 | Li3 | 2.63 |
| Pd2 | 0.71 | 0.117 0.975 0.150 | 0.52 | Cl35 | 2.07 |
| Pd4 | 0.71 | 0.100 0.938 0.700 | 0.57 | Cl14 | 2.02 |
| Pd8 | 0.71 | 0.117 0.475 0.638 | 0.58 | Cl26 | 2.00 |
| Pd6 | 0.71 | 0.183 0.412 0.138 | 0.52 | Cl17 | 2.01 |
| Pd1 | 0.71 | 0.200 0.900 0.438 | 0.55 | Cl8 | 2.00 |
| Pd5 | 0.71 | 0.117 0.400 0.400 | 0.51 | Cl5 | 1.92 |
| Pd7 | 0.70 | 0.133 0.438 0.938 | 0.55 | Cl17 | 1.95 |
| Pd3 | 0.70 | 0.200 0.912 0.938 | 0.56 | Cl35 | 1.97 |

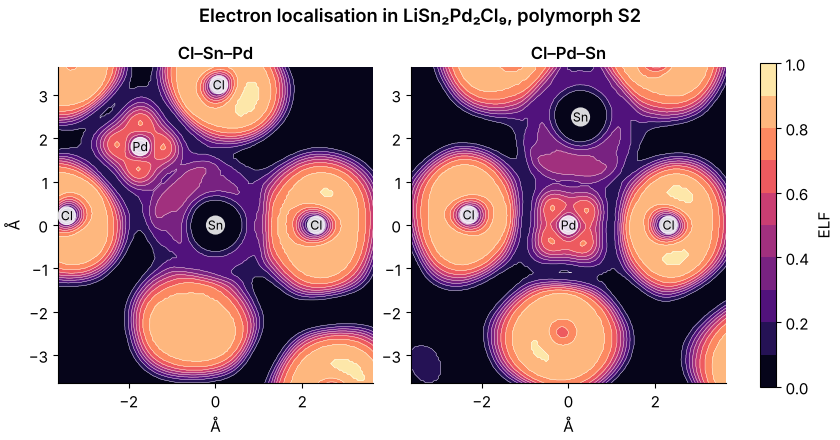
The electron localisation function of the valence electrons in planes through Cl–Sn–Pd and Cl–Pd–Sn. Atoms within 0.35 Å of a plane are labelled, and values inside their cores mean nothing. Any specks or ragged edges where the density is low are numerical noise.

VASP averages an electron's electrostatic energy in the smooth density over a small sphere round each nucleus. Between atoms of one element, a lower energy tends to bind the core electrons more tightly. It isn't a core level, which also feels exchange and correlation, and the true shape of the atom's own shells inside its sphere. So calculated core levels can split by more or less. These are VASP's values in eV, with the atoms in order of atomic number.

```
 average (electrostatic) potential at core
       1 -43.4518       2 -43.2777       3 -43.5959       4 -43.4464       5-151.7636
       6-151.2963       7-152.2052       8-151.5279       9-152.6303      10-151.7600
      11-151.6140      12-152.3239      13-151.5443      14-151.2841      15-151.7709
      16-152.1393      17-151.6147      18-152.5343      19-151.7832      20-151.4755
      21-152.4274      22-151.8570      23-151.7691      24-151.7106      25-152.1107
      26-151.6796      27-152.5453      28-151.7608      29-151.1645      30-152.3873
      31-151.6806      32-151.3835      33-151.8434      34-152.2590      35-151.7532
      36-152.6889      37-151.7576      38-151.8262      39-152.3841      40-151.8038
      41-100.4588      42-100.7015      43-100.4889      44-100.6812      45-100.5494
      46-100.7569      47-100.6533      48-100.7299      49 -84.6133      50 -84.9533
      51 -84.7056      52 -84.8466      53 -84.7976      54 -84.8880      55 -84.9125
      56 -84.9382
```

| Site | Energy at the core (eV) | Below the element's mean (eV) | Madelung potential of the Bader charges (V) | Of the nominal charges (V) |
| --- | --- | --- | --- | --- |
| Li1 | -43.452 | +0.01 | -8.46 | -12.48 |
| Li2 | -43.278 | -0.17 | -8.39 | -13.09 |
| Li3 | -43.596 | +0.15 | -8.20 | -12.67 |
| Li4 | -43.446 | 0.00 | -8.23 | -12.87 |
| Sn1 | -84.613 | -0.22 | -12.14 | -13.90 |
| Sn2 | -84.953 | +0.12 | -11.00 | -11.86 |
| Sn3 | -84.706 | -0.13 | -11.90 | -13.45 |
| Sn4 | -84.847 | +0.01 | -10.88 | -11.85 |
| Sn5 | -84.798 | -0.03 | -11.76 | -13.19 |
| Sn6 | -84.888 | +0.06 | -10.90 | -11.82 |
| Sn7 | -84.912 | +0.08 | -11.39 | -12.65 |
| Sn8 | -84.938 | +0.11 | -10.99 | -11.91 |
| Pd1 | -100.459 | -0.17 | -0.23 | -8.15 |
| Pd2 | -100.701 | +0.07 | -0.94 | -8.06 |
| Pd3 | -100.489 | -0.14 | -0.01 | -7.74 |
| Pd4 | -100.681 | +0.05 | -0.96 | -8.24 |
| Pd5 | -100.549 | -0.08 | +0.04 | -7.67 |
| Pd6 | -100.757 | +0.13 | -0.57 | -7.67 |
| Pd7 | -100.653 | +0.03 | +0.07 | -7.59 |
| Pd8 | -100.730 | +0.10 | -0.51 | -7.77 |
| Cl1 | -151.764 | -0.13 | +5.35 | +5.81 |
| Cl2 | -151.296 | -0.59 | +3.36 | +2.87 |
| Cl3 | -152.205 | +0.31 | +4.43 | +8.88 |
| Cl4 | -151.528 | -0.36 | +6.48 | +11.71 |
| Cl5 | -152.630 | +0.74 | +4.56 | +15.22 |
| Cl6 | -151.760 | -0.13 | +4.38 | +7.67 |
| Cl7 | -151.614 | -0.28 | +7.60 | +9.15 |
| Cl8 | -152.324 | +0.43 | +4.06 | +14.44 |
| Cl9 | -151.544 | -0.35 | +5.31 | +5.50 |
| Cl10 | -151.284 | -0.61 | +6.16 | +7.59 |
| Cl11 | -151.771 | -0.12 | +4.99 | +4.93 |
| Cl12 | -152.139 | +0.25 | +4.46 | +8.99 |
| Cl13 | -151.615 | -0.28 | +4.73 | +4.22 |
| Cl14 | -152.534 | +0.64 | +4.56 | +15.13 |
| Cl15 | -151.783 | -0.11 | +4.78 | +7.99 |
| Cl16 | -151.476 | -0.42 | +6.02 | +11.17 |
| Cl17 | -152.427 | +0.54 | +4.27 | +14.89 |
| Cl18 | -151.857 | -0.03 | +5.33 | +5.56 |
| Cl19 | -151.769 | -0.12 | +6.04 | +6.23 |
| Cl20 | -151.711 | -0.18 | +4.99 | +4.59 |
| Cl21 | -152.111 | +0.22 | +4.38 | +8.79 |
| Cl22 | -151.680 | -0.21 | +6.24 | +11.36 |
| Cl23 | -152.545 | +0.65 | +4.29 | +14.80 |
| Cl24 | -151.761 | -0.13 | +4.93 | +8.24 |
| Cl25 | -151.165 | -0.73 | +4.87 | +6.45 |
| Cl26 | -152.387 | +0.50 | +4.22 | +14.79 |
| Cl27 | -151.681 | -0.21 | +5.29 | +5.46 |
| Cl28 | -151.383 | -0.51 | +6.15 | +7.63 |
| Cl29 | -151.843 | -0.05 | +4.97 | +4.98 |
| Cl30 | -152.259 | +0.37 | +4.57 | +9.15 |
| Cl31 | -151.753 | -0.14 | +4.99 | +4.70 |
| Cl32 | -152.689 | +0.80 | +4.79 | +15.51 |
| Cl33 | -151.758 | -0.13 | +4.91 | +8.35 |
| Cl34 | -151.826 | -0.06 | +6.48 | +11.71 |
| Cl35 | -152.384 | +0.49 | +4.43 | +15.00 |
| Cl36 | -151.804 | -0.09 | +4.83 | +4.69 |

The Madelung potentials are Ewald sums over point charges at the other nuclei. A higher one binds electrons more tightly, but it leaves out the atom's own charge and the shapes of its neighbours, so it need not follow small shifts. Their energy, E = ½ Σ qV, is -2.55 eV per atom with the Bader charges and -6.27 with the nominal ones.

## Thermal expansion and heat capacity of polymorph S2

The phonons here are calculated in the learned interatomic potential that was used for the structure search.

A harmonic crystal doesn't expand. A real one does because its frequencies change with strain, so that straining it can lower the phonons' free energy at the cost of some elastic energy. Two routes are taken. The first expands to first order about the static structure, which gives every direction. The second finds the least of the free energy over several volumes, which also gives the bulk modulus against temperature, but it keeps the static shape of the cell at each volume. Neither includes the change of frequency that the phonons' own amplitudes bring.

### Polymorph S2

The structure (P1, 56 atoms) was taken from DFT and relaxed again in the learned potential, since phonons need a structure at rest in the forces that are used. Its volume went from 26.434 to 26.095 Å³ per atom, a change of −1.3%, and the furthest that an atom moved within the cell was 1.575 Å. The conventional cell is then a = 9.761, b = 12.529 and c = 13.219 Å, with α = 73.6°, β = 79.5° and γ = 71.3°.

The force constants come from moving each of the 14 atoms of the primitive cell by ±0.02 Å along three axes, in a supercell of 1582 atoms whose shortest repeat is 36.3 Å. On a mesh of 12×12×8 wave vectors, which avoids Γ, the frequencies reach 11.64 THz and average 5.29 THz. The lowest is 0.08 THz, so none is imaginary.

The mesh's modes are spread as follows, per atom of the crystal. Each mode is divided among the elements by their shares of its kinetic energy.

| Frequency (THz) | All | Li | Cl | Pd | Sn |
| --- | --- | --- | --- | --- | --- |
| 0.00 to 0.39 | 0.0091 | 0.0001 | 0.0038 | 0.0025 | 0.0027 |
| 0.39 to 0.78 | 0.1016 | 0.0006 | 0.0470 | 0.0263 | 0.0277 |
| 0.78 to 1.16 | 0.1262 | 0.0010 | 0.0625 | 0.0235 | 0.0392 |
| 1.16 to 1.55 | 0.1186 | 0.0013 | 0.0612 | 0.0164 | 0.0397 |
| 1.55 to 1.94 | 0.1709 | 0.0031 | 0.1054 | 0.0246 | 0.0378 |
| 1.94 to 2.33 | 0.1718 | 0.0055 | 0.1052 | 0.0339 | 0.0272 |
| 2.33 to 2.72 | 0.1678 | 0.0036 | 0.1117 | 0.0308 | 0.0217 |
| 2.72 to 3.10 | 0.1560 | 0.0029 | 0.0915 | 0.0438 | 0.0178 |
| 3.10 to 3.49 | 0.1706 | 0.0032 | 0.1118 | 0.0344 | 0.0213 |
| 3.49 to 3.88 | 0.2135 | 0.0043 | 0.1505 | 0.0352 | 0.0235 |
| 3.88 to 4.27 | 0.0946 | 0.0033 | 0.0766 | 0.0045 | 0.0103 |
| 4.27 to 4.66 | 0.1422 | 0.0035 | 0.1184 | 0.0063 | 0.0140 |
| 5.04 to 5.43 | 0.1417 | 0.0095 | 0.1175 | 0.0043 | 0.0104 |
| 5.43 to 5.82 | 0.0725 | 0.0052 | 0.0631 | 0.0016 | 0.0027 |
| 5.82 to 6.21 | 0.1019 | 0.0191 | 0.0618 | 0.0046 | 0.0165 |
| 6.21 to 6.60 | 0.0409 | 0.0167 | 0.0194 | 0.0010 | 0.0038 |
| 6.60 to 6.98 | 0.0007 | 0.0000 | 0.0002 | 0.0004 | 0.0001 |
| 6.98 to 7.37 | 0.0707 | 0.0003 | 0.0215 | 0.0372 | 0.0117 |
| 7.37 to 7.76 | 0.0714 | 0.0002 | 0.0312 | 0.0354 | 0.0046 |
| 8.15 to 8.54 | 0.0562 | 0.0034 | 0.0475 | 0.0003 | 0.0050 |
| 8.54 to 8.92 | 0.1409 | 0.0029 | 0.1317 | 0.0020 | 0.0042 |
| 8.92 to 9.31 | 0.0172 | 0.0000 | 0.0170 | 0.0001 | 0.0001 |
| 9.31 to 9.70 | 0.0732 | 0.0149 | 0.0436 | 0.0030 | 0.0116 |
| 9.70 to 10.09 | 0.1610 | 0.0442 | 0.0780 | 0.0326 | 0.0061 |
| 10.09 to 10.48 | 0.1230 | 0.0138 | 0.0766 | 0.0207 | 0.0119 |
| 10.48 to 10.86 | 0.0997 | 0.0205 | 0.0588 | 0.0010 | 0.0194 |
| 10.86 to 11.25 | 0.1380 | 0.0218 | 0.0867 | 0.0016 | 0.0280 |
| 11.25 to 11.64 | 0.0480 | 0.0093 | 0.0286 | 0.0004 | 0.0097 |

#### Heat capacity and entropy

With x = hν/kT, a mode adds k·x²eˣ/(eˣ − 1)² to the heat capacity, k[x/(eˣ − 1) − ln(1 − e⁻ˣ)] to the entropy, and hν/2 + kT ln(1 − e⁻ˣ) to the free energy. These are averaged over the mesh, and given per atom. The mean square frequency is 39.49 THz², which corresponds to a Debye temperature of (h/k)·√(5⟨ν²⟩/3) = 389 K.

| T (K) | Free energy (meV) | Energy (meV) | Entropy (k) | Cv (k) | Cv (J/(g K)) |
| --- | --- | --- | --- | --- | --- |
| 0 | 32.84 | 32.84 | 0.0000 | 0.0000 | 0.0000 |
| 30 | 32.52 | 33.44 | 0.3552 | 0.5939 | 0.0891 |
| 40 | 32.13 | 34.06 | 0.5609 | 0.8443 | 0.1266 |
| 50 | 31.56 | 34.89 | 0.7737 | 1.0657 | 0.1598 |
| 75 | 29.32 | 37.69 | 1.2943 | 1.5106 | 0.2265 |
| 100 | 26.01 | 41.32 | 1.7773 | 1.8477 | 0.2771 |
| 125 | 21.69 | 45.59 | 2.2184 | 2.1034 | 0.3154 |
| 150 | 16.48 | 50.34 | 2.6196 | 2.2941 | 0.3440 |
| 200 | 3.64 | 60.81 | 3.3170 | 2.5421 | 0.3812 |
| 250 | −11.94 | 72.09 | 3.9009 | 2.6846 | 0.4026 |
| 300 | −29.85 | 83.86 | 4.3987 | 2.7715 | 0.4156 |
| 350 | −49.75 | 95.93 | 4.8304 | 2.8277 | 0.4240 |
| 400 | −71.40 | 108.20 | 5.2106 | 2.8657 | 0.4297 |
| 450 | −94.60 | 120.61 | 5.5498 | 2.8925 | 0.4338 |
| 500 | −119.18 | 133.12 | 5.8556 | 2.9122 | 0.4367 |
| 600 | −172.00 | 158.34 | 6.3891 | 2.9382 | 0.4406 |
| 700 | −229.07 | 183.73 | 6.8433 | 2.9542 | 0.4430 |
| 800 | −289.78 | 209.24 | 7.2385 | 2.9647 | 0.4446 |
| 900 | −353.69 | 234.82 | 7.5882 | 2.9720 | 0.4457 |
| 1000 | −420.45 | 260.45 | 7.9016 | 2.9772 | 0.4464 |

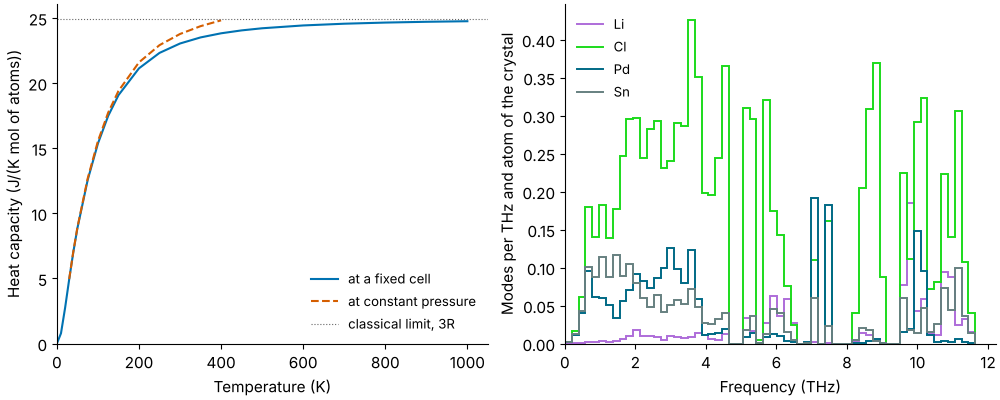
The lattice's heat capacity in S2 (left), and the density of the phonons from which it comes, divided among the elements by their shares of each mode's kinetic energy (right). The curve at constant pressure ends before the strain from warming passes 1.7% in the mean or 3% in one direction.

#### Stiffness

The cell was strained by ±0.6% in each of the six Voigt directions, with shears as engineering strains, and its atoms were relaxed each time. x, y and z are the Cartesian axes in which the conventional cell's unit vectors are a = (1.000, 0.001, 0.005), b = (0.320, 0.947, 0.002), c = (0.177, 0.236, 0.956). Stresses are in GPa, and positive in tension.

| Strain | xx | yy | zz | yz | xz | xy | Energy (meV/atom) | Largest shift (Å) |
| --- | --- | --- | --- | --- | --- | --- | --- | --- |
| +xx | 0.107 | 0.049 | 0.037 | −0.007 | 0.011 | −0.015 | 0.053 | 0.017 |
| −xx | −0.116 | −0.052 | −0.040 | 0.008 | −0.012 | 0.016 | 0.056 | 0.016 |
| +yy | 0.048 | 0.117 | 0.049 | −0.009 | −0.007 | −0.019 | 0.058 | 0.020 |
| −yy | −0.052 | −0.130 | −0.053 | 0.009 | 0.007 | 0.020 | 0.062 | 0.019 |
| +zz | 0.037 | 0.049 | 0.117 | 0.014 | 0.006 | −0.004 | 0.058 | 0.018 |
| −zz | −0.039 | −0.052 | −0.126 | −0.016 | −0.006 | 0.004 | 0.061 | 0.018 |
| +yz | −0.007 | −0.010 | 0.015 | 0.042 | −0.011 | −0.003 | 0.020 | 0.013 |
| −yz | 0.007 | 0.008 | −0.016 | −0.042 | 0.011 | 0.002 | 0.020 | 0.013 |
| +xz | 0.011 | −0.008 | 0.005 | −0.012 | 0.028 | −0.006 | 0.014 | 0.016 |
| −xz | −0.011 | 0.007 | −0.006 | 0.011 | −0.028 | 0.006 | 0.014 | 0.016 |
| +xy | −0.016 | −0.020 | −0.004 | −0.003 | −0.006 | 0.047 | 0.023 | 0.011 |
| −xy | 0.014 | 0.019 | 0.004 | 0.002 | 0.006 | −0.047 | 0.023 | 0.011 |

Each column of the stiffness is the difference between two such stresses over 0.012. So C₁₁ = (0.107 − (−0.116))/0.012 = 18.6 GPa. Making the matrix symmetric and giving it the relaxed structure's symmetry changes no entry by more than 0.1 GPa.

| C (GPa) | xx | yy | zz | yz | xz | xy |
| --- | --- | --- | --- | --- | --- | --- |
| xx | 18.6 | 8.4 | 6.3 | −1.2 | 1.9 | −2.6 |
| yy | 8.4 | 20.5 | 8.5 | −1.5 | −1.2 | −3.3 |
| zz | 6.3 | 8.5 | 20.3 | 2.5 | 0.9 | −0.7 |
| yz | −1.2 | −1.5 | 2.5 | 6.9 | −1.9 | −0.4 |
| xz | 1.9 | −1.2 | 0.9 | −1.9 | 4.7 | −1.0 |
| xy | −2.6 | −3.3 | −0.7 | −0.4 | −1.0 | 7.9 |

Its least eigenvalue is 2.3 GPa, so it resists every strain. Its inverse is the compliance S, and one over the sum of S's upper left nine entries is the static bulk modulus under even pressure, 11.0 GPa.

#### Grüneisen parameters

The force constants were calculated again in each of the twelve strained cells. A mode with eigenvector e and angular frequency ω then has γᵢ = −⟨e|∂D/∂εᵢ|e⟩/(2ω²) = −∂ln ω/∂εᵢ, where D is the dynamical matrix, and its volume parameter is the mean of γ along x, y and z. The optical modes at Γ are these. Modes within 0.005 THz share their mean. No separate long-range electric term is added to the phonons, so the splitting of longitudinal from transverse optical modes is missing at Γ and rough near it.

| Mode | THz | Mostly | γ xx | γ yy | γ zz | γ volume |
| --- | --- | --- | --- | --- | --- | --- |
| 4 | 0.97 | Cl 69% | 2.22 | 2.57 | 3.68 | 2.82 |
| 5 | 1.36 | Cl 53% | 1.52 | 1.55 | 0.67 | 1.25 |
| 6 | 1.68 | Cl 59% | 3.57 | 1.14 | 1.52 | 2.08 |
| 7 | 1.85 | Cl 69% | 0.86 | 1.14 | 1.59 | 1.20 |
| 8 | 2.10 | Cl 41% | 0.64 | 0.43 | 0.97 | 0.68 |
| 9 | 2.22 | Cl 63% | 0.22 | 1.05 | 1.97 | 1.08 |
| 10 | 2.41 | Cl 63% | 0.35 | 1.02 | 0.85 | 0.74 |
| 11 | 2.46 | Cl 61% | 0.74 | 1.13 | 1.49 | 1.12 |
| 12 | 2.61 | Cl 82% | 0.84 | 2.79 | 3.58 | 2.40 |
| 13 | 2.73 | Cl 71% | 0.68 | 0.64 | 1.36 | 0.89 |
| 14 | 3.04 | Cl 69% | 0.39 | 0.34 | 0.82 | 0.52 |
| 15 | 3.10 | Cl 58% | 0.33 | 0.55 | 1.37 | 0.75 |
| 16 | 3.19 | Cl 81% | 0.56 | 0.62 | 0.75 | 0.64 |
| 17 | 3.32 | Cl 56% | 0.63 | 0.49 | 0.50 | 0.54 |
| 18 | 3.56 | Cl 57% | 0.01 | 0.03 | 0.28 | 0.11 |
| 19 | 3.68 | Cl 81% | 0.91 | 0.94 | 0.73 | 0.86 |
| 20 | 3.76 | Cl 52% | 0.19 | −0.02 | 0.30 | 0.16 |
| 21 | 4.04 | Cl 83% | 0.56 | 0.70 | 0.62 | 0.63 |
| 22 | 4.47 | Cl 80% | 0.16 | 0.23 | 0.30 | 0.23 |
| 23 | 4.58 | Cl 84% | 0.33 | 0.62 | 0.60 | 0.52 |
| 24 | 5.07 | Cl 80% | 0.62 | 1.21 | 2.19 | 1.34 |
| 25 | 5.29 | Cl 80% | 0.73 | 0.09 | 0.20 | 0.34 |
| 26 | 5.80 | Cl 88% | 0.27 | 0.44 | 0.99 | 0.57 |
| 27 | 5.92 | Li 51% | −0.17 | 1.01 | 3.64 | 1.49 |
| 28 | 6.06 | Cl 73% | 0.04 | 0.43 | 0.18 | 0.21 |
| 29 | 6.99 | Pd 52% | 0.49 | 0.10 | 0.06 | 0.22 |
| 30 | 7.46 | Pd 51% | 0.15 | 0.59 | 0.14 | 0.29 |
| 31 | 8.32 | Cl 83% | 0.24 | 0.13 | 0.41 | 0.26 |
| 32 | 8.54 | Cl 97% | 0.17 | 0.11 | 0.43 | 0.24 |
| 33 | 8.80 | Cl 99% | −0.04 | 0.39 | −0.03 | 0.11 |
| 34 | 9.62 | Cl 64% | 0.33 | 0.44 | 0.21 | 0.33 |
| 35 | 9.68 | Li 63% | 0.78 | 1.06 | −0.09 | 0.59 |
| 36 | 10.05 | Cl 63% | 0.03 | 0.09 | −0.36 | −0.08 |
| 37 | 10.10 | Cl 61% | −0.05 | 0.15 | 0.48 | 0.19 |
| 38 | 10.23 | Cl 63% | 0.50 | 0.46 | 0.00 | 0.32 |
| 39 | 10.61 | Cl 59% | 0.46 | 0.39 | 0.10 | 0.31 |
| 40 | 10.75 | Li 50% | 0.84 | 0.91 | −0.04 | 0.57 |
| 41 | 11.02 | Cl 74% | 0.12 | 0.32 | 0.04 | 0.16 |
| 42 | 11.15 | Cl 70% | 0.16 | 0.31 | 0.07 | 0.18 |

Over the whole mesh, with the branches numbered by frequency at each wave vector:

| Branch | Range (THz) | Mean γ | Its standard deviation | Heat capacity at 300 K (k) | Mostly |
| --- | --- | --- | --- | --- | --- |
| 1 | 0.08 to 0.81 | 3.26 | 0.96 | 0.996 | Cl 47% |
| 2 | 0.15 to 1.09 | 2.58 | 0.63 | 0.999 | Cl 46% |
| 3 | 0.24 to 1.28 | 2.56 | 0.63 | 0.998 | Cl 47% |
| 4 | 0.91 to 1.35 | 2.14 | 0.29 | 0.997 | Cl 52% |
| 5 | 1.24 to 1.62 | 1.38 | 0.29 | 0.996 | Cl 53% |
| 6 | 1.53 to 1.75 | 1.54 | 0.46 | 0.994 | Cl 62% |
| 7 | 1.70 to 1.89 | 1.41 | 0.23 | 0.993 | Cl 62% |
| 8 | 1.82 to 2.12 | 1.19 | 0.31 | 0.992 | Cl 58% |
| 9 | 1.92 to 2.24 | 1.26 | 0.24 | 0.991 | Cl 64% |
| 10 | 2.15 to 2.43 | 1.03 | 0.24 | 0.989 | Cl 63% |
| 11 | 2.33 to 2.58 | 1.14 | 0.28 | 0.987 | Cl 69% |
| 12 | 2.52 to 2.71 | 1.07 | 0.35 | 0.985 | Cl 64% |
| 13 | 2.67 to 2.88 | 0.75 | 0.14 | 0.984 | Cl 62% |
| 14 | 2.86 to 3.04 | 0.57 | 0.28 | 0.982 | Cl 59% |
| 15 | 2.99 to 3.25 | 0.47 | 0.20 | 0.979 | Cl 57% |
| 16 | 3.17 to 3.47 | 0.59 | 0.23 | 0.977 | Cl 69% |
| 17 | 3.30 to 3.56 | 0.59 | 0.23 | 0.975 | Cl 66% |
| 18 | 3.50 to 3.65 | 0.40 | 0.18 | 0.973 | Cl 64% |
| 19 | 3.63 to 3.82 | 0.56 | 0.24 | 0.971 | Cl 75% |
| 20 | 3.73 to 3.95 | 0.64 | 0.20 | 0.969 | Cl 74% |
| 21 | 4.03 to 4.18 | 0.53 | 0.10 | 0.965 | Cl 82% |
| 22 | 4.26 to 4.55 | 0.47 | 0.13 | 0.960 | Cl 83% |
| 23 | 4.48 to 4.63 | 0.53 | 0.07 | 0.957 | Cl 84% |
| 24 | 5.06 to 5.18 | 0.98 | 0.25 | 0.946 | Cl 84% |
| 25 | 5.24 to 5.44 | 0.54 | 0.18 | 0.942 | Cl 82% |
| 26 | 5.74 to 5.82 | 0.62 | 0.03 | 0.932 | Cl 87% |
| 27 | 5.93 to 6.04 | 0.68 | 0.37 | 0.927 | Cl 61% |
| 28 | 6.06 to 6.52 | 0.91 | 0.34 | 0.921 | Cl 53% |
| 29 | 6.98 to 7.05 | 0.21 | 0.01 | 0.902 | Pd 53% |
| 30 | 7.41 to 7.54 | 0.28 | 0.01 | 0.890 | Pd 50% |
| 31 | 8.32 to 8.65 | 0.26 | 0.02 | 0.860 | Cl 82% |
| 32 | 8.47 to 8.87 | 0.21 | 0.10 | 0.854 | Cl 95% |
| 33 | 8.69 to 9.05 | 0.01 | 0.11 | 0.848 | Cl 98% |
| 34 | 9.61 to 9.70 | 0.37 | 0.05 | 0.823 | Cl 60% |
| 35 | 9.68 to 9.96 | 0.49 | 0.12 | 0.818 | Li 56% |
| 36 | 9.95 to 10.08 | 0.06 | 0.09 | 0.811 | Cl 60% |
| 37 | 9.98 to 10.21 | 0.23 | 0.07 | 0.808 | Cl 60% |
| 38 | 10.10 to 10.47 | 0.28 | 0.06 | 0.803 | Cl 63% |
| 39 | 10.60 to 10.82 | 0.20 | 0.09 | 0.788 | Cl 67% |
| 40 | 10.76 to 10.97 | 0.52 | 0.10 | 0.782 | Li 43% |
| 41 | 11.02 to 11.30 | 0.18 | 0.02 | 0.773 | Cl 72% |
| 42 | 11.11 to 11.64 | 0.29 | 0.05 | 0.766 | Cl 62% |

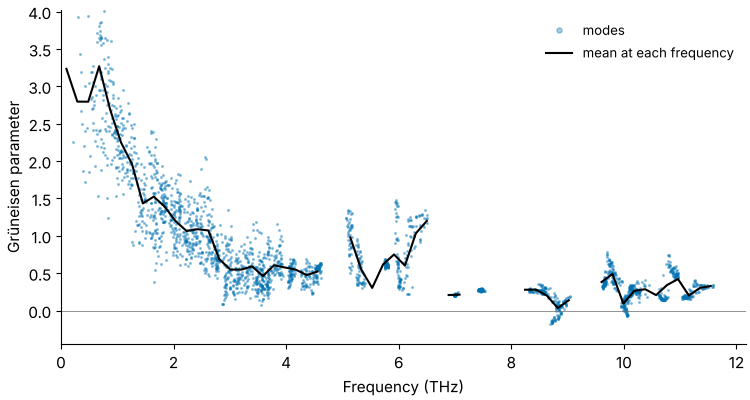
The volume Grüneisen parameters of 2,500 modes of S2 picked at random from the mesh, of which 15 lie outside the plot. A positive one softens as the crystal swells. Modes with a negative one hold 1.7% of the heat capacity at 300 K.

#### Expansion to first order

Warming at a fixed cell builds up a thermal pressure, positive in compression, whose slope with temperature is Σ c·γᵢ/V over the modes, where c is a mode's heat capacity. Letting the cell yield turns that into α = S·Σ c·γ/V. At 300 K, Cv = 2.7715 k per atom and V = 26.095 Å³ per atom, so Cv/V = 1.4664 MPa/K.

| Direction | γ, weighted by heat capacity | Thermal pressure's slope (MPa/K) | α (10⁻⁶/K) |
| --- | --- | --- | --- |
| xx | 0.643 | 0.943 | 17.05 |
| yy | 0.886 | 1.300 | 49.72 |
| zz | 1.007 | 1.477 | 43.45 |
| yz | 0.052 | 0.077 | 22.87 |
| xz | 0.083 | 0.121 | 41.42 |
| xy | 0.050 | 0.073 | 45.61 |

The first three add up to a volume coefficient of 110.2×10⁻⁶/K, and the shears are engineering strains. The tensor's principal values are 0.6, 34.8, 74.8×10⁻⁶/K. Zero-point motion alone swells the static cell by 0.78% in volume. The heat capacity at constant pressure adds T·V·α·C·α, which is 0.0879 k per atom at 300 K.

| T (K) | γ = αBV/Cv | α along a (10⁻⁶/K) | along b | along c | α volume | Volume over the static one (%) | Cp (J/(K mol of atoms)) |
| --- | --- | --- | --- | --- | --- | --- | --- |
| 30 | 1.793 | 8.25 | 36.32 | 24.84 | 51.06 | 0.855 | 4.955 |
| 40 | 1.552 | 10.41 | 42.36 | 31.36 | 62.83 | 0.913 | 7.054 |
| 50 | 1.401 | 11.82 | 46.40 | 36.51 | 71.59 | 0.980 | 8.915 |
| 75 | 1.183 | 13.65 | 52.07 | 45.22 | 85.71 | 1.178 | 12.675 |
| 100 | 1.060 | 14.63 | 54.94 | 50.04 | 93.91 | 1.404 | 15.545 |
| 125 | 0.983 | 15.33 | 56.67 | 52.73 | 99.10 | 1.645 | 17.740 |
| 150 | 0.932 | 15.87 | 57.79 | 54.31 | 102.56 | 1.898 | 19.395 |
| 200 | 0.875 | 16.61 | 59.13 | 55.91 | 106.69 | 2.422 | 21.596 |
| 250 | 0.846 | 17.05 | 59.85 | 56.65 | 108.91 | 2.962 | 22.917 |
| 300 | 0.829 | 17.32 | 60.28 | 57.05 | 110.22 | 3.510 | 23.774 |
| 350 | 0.819 | 17.50 | 60.55 | 57.28 | 111.05 | 4.063 | 24.374 |
| 400 | 0.812 | 17.62 | 60.73 | 57.43 | 111.60 | 4.620 | 24.823 |

Under 30 K the mesh is too coarse for the few modes that count. By 450 K the strain from warming has passed 1.7% in the mean or 3% in one direction, and a theory of first order gives no value.

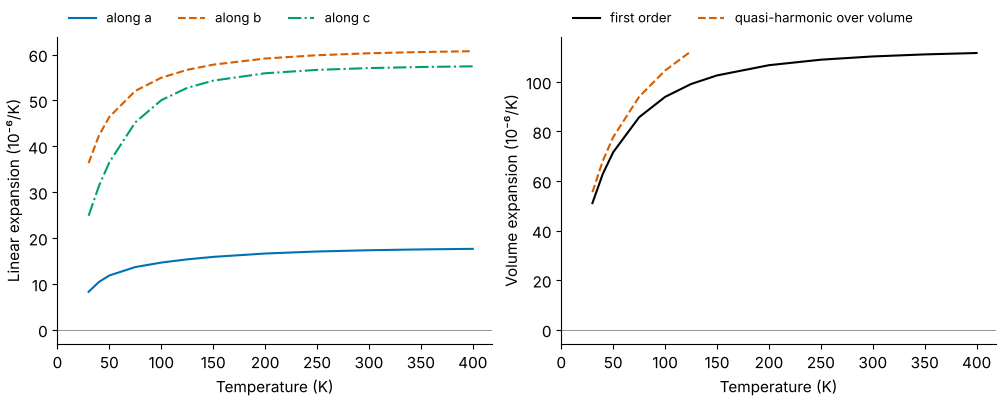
The coefficients of thermal expansion of S2, along the conventional cell's axes to first order (left) and of its volume (right). The first-order curves end before the strain from warming passes 1.7% in the mean or 3% in one direction. The quasi-harmonic curve ends where its least free energy leaves the volumes in the fit, or at 1,000 K.

#### The quasi-harmonic approximation over volume

At each of these volumes the cell's shape and the atoms were relaxed in the static potential, and the phonons were calculated again. Energies are in meV per atom, the static one being measured from the static minimum.

| Change (%) | Volume (Å³/atom) | Static energy | Static pressure (GPa) | Lowest mode (THz) | Mean (THz) | Phonons' free energy at 0 K | 300 K | 600 K | 900 K | In the fit |
| --- | --- | --- | --- | --- | --- | --- | --- | --- | --- | --- |
| −3.5 | 25.182 | 1.24 | 0.459 | 0.09 | 5.383 | 33.39 | −27.56 | −167.55 | −347.04 | yes |
| −2.0 | 25.573 | 0.38 | 0.244 | 0.09 | 5.343 | 33.15 | −28.56 | −169.49 | −349.94 | yes |
| −1.0 | 25.834 | 0.09 | 0.116 | 0.09 | 5.318 | 32.99 | −29.21 | −170.75 | −351.81 | yes |
| 0.0 | 26.095 | 0.00 | 0.000 | 0.07 | 5.294 | 32.84 | −29.85 | −172.00 | −353.69 | yes |
| 1.0 | 26.356 | 0.09 | −0.105 | 0.07 | 5.273 | 32.71 | −30.47 | −173.22 | −355.51 | yes |
| 2.0 | 26.617 | 0.34 | −0.200 | 0.06 | 5.252 | 32.58 | −31.11 | −174.47 | −357.38 | yes |
| 3.5 | 27.009 | 0.98 | −0.324 | 0.03i | 5.223 | 32.40 | −32.06 | −176.34 | −360.16 | no |
| 5.0 | 27.400 | 1.91 | −0.429 | 0.03i | 5.197 | 32.24 | −33.01 | −178.20 | −362.94 | no |
| 7.0 | 27.922 | 3.49 | −0.535 | 0.07i | 5.173 | 32.09 | −34.37 | −180.91 | −367.00 | no |
| 9.5 | 28.574 | 5.73 | −0.536 | 0.11i | 5.234 | 32.47 | −34.23 | −180.71 | −366.69 | no |

Modes that are imaginary or under 0.1 THz are left out of the sums, and take their entropy with them. So the fit uses the longest run of volumes round the static one in which a real lowest mode keeps a third of its frequency, the share that is left out changes by under 0.05%, the cell relaxed, and the results lie on smooth curves.

The static energy is fitted by a third-order Birch–Murnaghan curve, which gives the calculated pressures within 0.01 GPa, and the phonons' free energy by a parabola, which misses it at 300 K by at most 0.009 meV per atom. Their sum F is least at the equilibrium volume. There B = V·∂²F/∂V², α = (∂s/∂V)/B with s the entropy, and Cp = Cv + T·V·B·α².

| T (K) | Volume (Å³/atom) | B (GPa) | α volume (10⁻⁶/K) | The same to first order | Cp (J/(K mol of atoms)) |
| --- | --- | --- | --- | --- | --- |
| 0 | 26.2983 | 10.8 | 0.0 | 0.0 | 0.000 |
| 50 | 26.3546 | 10.6 | 77.7 | 71.6 | 8.976 |
| 75 | 26.4117 | 10.3 | 94.0 | 85.7 | 12.731 |
| 100 | 26.4774 | 10.1 | 104.5 | 93.9 | 15.600 |
| 125 | 26.5495 | 9.8 | 112.3 | 99.1 | 17.795 |

By 150 K the least free energy has left the volumes in the fit, and no value is given.

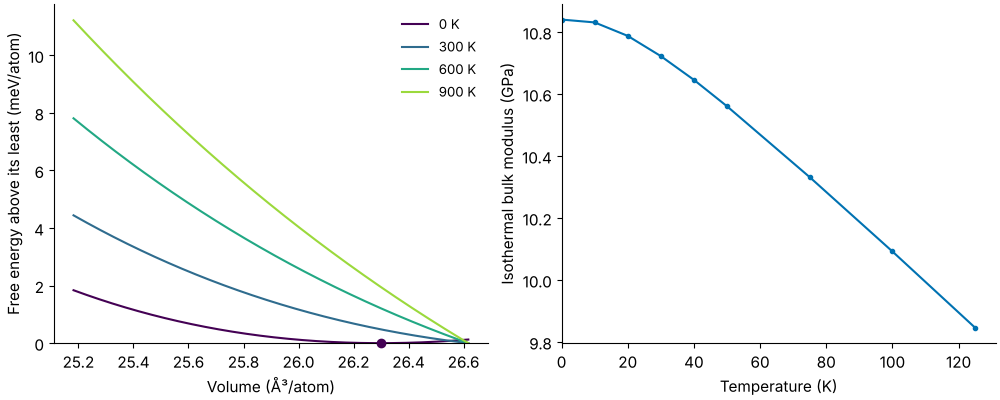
The fitted quasi-harmonic free energy of S2 against volume, each curve measured from its own lowest value, with a dot on each minimum that lies inside the range (left). The bulk modulus is the curvature at the minimum (right).

#### Error bars

The first-order calculation was repeated with a supercell of 658 atoms, a mesh of 10×8×6 and strains of ±1.0%. Its lowest mode is 0.14 THz. At 300 K the two runs give the following.

| Run | α along a (10⁻⁶/K) | along b | along c | α volume | γ = αBV/Cv | Static B (GPa) | Cp (J/(K mol of atoms)) | Entropy (J/(K mol of atoms)) |
| --- | --- | --- | --- | --- | --- | --- | --- | --- |
| Main | 17.32 | 60.28 | 57.05 | 110.22 | 0.83 | 11.03 | 23.77 | 36.57 |
| Repeated | 18.75 | 59.24 | 58.41 | 111.02 | 0.84 | 11.06 | 23.79 | 36.59 |

The route over volume ends at 125 K, so the two theories' difference there is carried to 300 K in proportion to the temperature.

| Value | Source | Arithmetic | Change |
| --- | --- | --- | --- |
| Volume expansion, first order (10⁻⁶/K) | supercell, mesh and strain | 111.02 − 110.22 | 0.80 |
| Volume expansion, first order (10⁻⁶/K) | the two theories | (112.33 − 99.10) × 300/125 | 31.75 |
| Grüneisen parameter, αBV/Cv | supercell, mesh and strain | 0.84 − 0.83 | 0.01 |
| Grüneisen parameter, αBV/Cv | the two theories | 31.75 × 0.0075, which is BV/Cv in 10⁶ K | 0.24 |
| Cp (J/(K mol of atoms)) | supercell, mesh and strain | 23.79 − 23.77 | 0.02 |
| Cp (J/(K mol of atoms)) | the expansion's bar | 2 × 31.76/110.22 × 0.73, which is Cp − Cv | 0.42 |
| Vibrational entropy (J/(K mol of atoms)) | supercell, mesh and strain | 36.59 − 36.57 | 0.02 |
| Static bulk modulus (GPa) | supercell, mesh and strain | 11.06 − 11.03 | 0.03 |

A value's bar is the root of the sum of the squares of its changes, and at least one in the last place that is printed.

### The polymorph's values

| At 300 K | Value | Error bar | The bar covers |
| --- | --- | --- | --- |
| Volume expansion, first order (10⁻⁶/K) | 110.2 | ±31.8 | supercell, mesh and strain; the two theories |
| Grüneisen parameter, αBV/Cv | 0.83 | ±0.24 | supercell, mesh and strain; the two theories |
| Cp (J/(K mol of atoms)) | 23.77 | ±0.42 | supercell, mesh and strain; the expansion's bar |
| Vibrational entropy (J/(K mol of atoms)) | 36.57 | ±0.02 | supercell, mesh and strain |
| Static bulk modulus (GPa) | 11.0 | ±0.1 | supercell, mesh and strain |
| Cp (J/(g K)) | 0.429 | ±0.008 | supercell, mesh and strain; the expansion's bar |
| Debye temperature of the hot limit, from the mean square frequency (K) | 389 | not calculated | nothing |

The linear expansion of S2 at 300 K, to first order and in 10⁻⁶/K, is:

| Run | Along a | Along b | Along c | Least principal value | Middle | Greatest |
| --- | --- | --- | --- | --- | --- | --- |
| Main | 17.3 | 60.3 | 57.0 | 0.6 | 34.8 | 74.8 |
| Repeated with other settings | 18.7 | 59.2 | 58.4 | 0.1 | 35.0 | 75.9 |

As a test, six supercells were drawn from the harmonic phonons' own distribution of displacements, with zero-point motion. This is the rms force that the harmonic constants miss in them, as a share of the whole, at the first of 100, 300 and 600 K where it passes 40%. The test's supercell is smaller than the phonons', and has harmonic constants of its own. A large share need not shift an element's mean frequency much.

| T (K) | All atoms of S2 | Li | Cl | Pd | Sn |
| --- | --- | --- | --- | --- | --- |
| 100 | 20% | 42% | 21% | 15% | 18% |
| 600 | 56% | 89% | 58% | 32% | 40% |

No bar covers anharmonicity beyond the quasi-harmonic level or the functional's error. For these phonons DFT's structure of S2 was relaxed afresh in the learned potential, which changed it by −1.3% in volume and up to 1.58 Å in an atom's place. The phonons are those of the result, which can differ from the search's structure too. In S2 56% of the rms force at 600 K isn't harmonic, so its values at that temperature and above are rough. For Li in S2 42% of the rms force isn't harmonic at 100 K, so that element's motion is rough from there. No separate long-range electric term is added to the phonons, so the splitting of longitudinal from transverse optical modes is missing at Γ and rough near it. Values above room temperature assume that the phase survives.

Relaxed in the learned potential, S2 has the same structure as S1, with no atom over 0.01 Å from its counterpart. So these values are that one structure's, and can't tell those polymorphs apart.

## Thermal conductivity of the lattice of polymorph S2

The phonons here are calculated in the learned interatomic potential that was used for the structure search.

Phonons carry heat in two ways. Each mode travels as a particle until it is scattered, which gives κ = Σ c·v·v·τ/V from its heat capacity c, group velocity v and lifetime τ. Where branches lie closer together than their widths, heat also passes between them like a wave. That second part, the coherence, comes from the terms of the Green–Kubo formula that join two different branches at one wave vector, each weighted by a Lorentzian of their difference in frequency with the sum of their widths. It is negligible in simple crystals, but its share grows with temperature, and it can dominate in large or soft cells. Both need the modes' widths, and so the cubic part of the energy.

### Polymorph S2

The structure (14 atoms in the primitive cell) is at rest in the potential, and its harmonic constants come from a supercell of 1582 atoms.

#### How anharmonic it is

Six supercells were drawn at each temperature from the harmonic phonons' own distribution of displacements, with zero-point motion and without modes under 0.3 THz. The measure is the rms of the force that the harmonic constants miss, over the rms of the whole force. The test's supercell is smaller than the phonons', and has harmonic constants of its own. Perturbation theory is taken here to be rough where that passes 0.4.

| T (K) | All atoms | Li | Cl | Pd | Sn |
| --- | --- | --- | --- | --- | --- |
| 100 | 0.200 | 0.423 | 0.211 | 0.153 | 0.182 |
| 300 | 0.352 | 0.617 | 0.371 | 0.235 | 0.335 |
| 600 | 0.558 | 0.885 | 0.585 | 0.319 | 0.402 |

#### Third-order force constants

Each atom of the primitive cell was moved by ±0.03 Å along each axis, together with each atom within 6.31 Å of it, in a supercell of 112 atoms. That took 20,520 supercells. From the force F on a third atom, Φ = −[F(+,+) − F(+,−) − F(−,+) + F(−,−)]/(4h²), where h is the step. The constants were kept for the 11,738 ordered sets of three atoms, the first in the primitive cell, that all lie within that range of one another. They should not depend on the order of the three, and averaging over the orders changed them by 0.70%. They should also sum to zero over any one atom, since moving the whole crystal costs nothing. The cut-off breaks that rule slightly, and restoring it changed them by 0.79%.

#### Widths

A mode decays into two others, or merges with one, at a rate given by the golden rule, and its width is that rate over 2π. The sum runs over a mesh of 540 wave vectors, of which 272 are distinct, with tetrahedra for the conservation of energy. Natural isotopes add a width that doesn't depend on temperature. Widths here are full widths in THz, and a lifetime is τ = 1/(2π × width). These are the optical modes at Γ. The rule fails for a mode that is wider than its frequency, and overstates the isotopes' width in a flat branch. No separate long-range electric term is added to the phonons, so the splitting of longitudinal from transverse optical modes is missing at Γ and rough near it.

| Mode | THz | Width at 100 K | 300 K | 600 K | From isotopes | Lifetime at 300 K (ps) |
| --- | --- | --- | --- | --- | --- | --- |
| 4 | 0.97 | 0.0264 | 0.0829 | 0.1666 | 0.0002 | 1.91 |
| 5 | 1.36 | 0.0220 | 0.0703 | 0.1418 | 0.0003 | 2.26 |
| 6 | 1.68 | 0.0432 | 0.1353 | 0.2718 | 0.0010 | 1.17 |
| 7 | 1.85 | 0.0235 | 0.0763 | 0.1538 | 0.0015 | 2.05 |
| 8 | 2.10 | 0.0256 | 0.0850 | 0.1720 | 0.0015 | 1.84 |
| 9 | 2.22 | 0.0919 | 0.2992 | 0.6042 | 0.0015 | 0.529 |
| 10 | 2.41 | 0.0307 | 0.1077 | 0.2206 | 0.0011 | 1.46 |
| 11 | 2.46 | 0.0424 | 0.1392 | 0.2815 | 0.0014 | 1.13 |
| 12 | 2.61 | 0.2700 | 0.8883 | 1.7949 | 0.0064 | 0.178 |
| 13 | 2.73 | 0.0722 | 0.2386 | 0.4824 | 0.0044 | 0.655 |
| 14 | 3.04 | 0.0571 | 0.1849 | 0.3733 | 0.0007 | 0.857 |
| 15 | 3.10 | 0.1075 | 0.3365 | 0.6766 | 0.0020 | 0.470 |
| 16 | 3.19 | 0.0539 | 0.1788 | 0.3617 | 0.0018 | 0.881 |
| 17 | 3.32 | 0.0444 | 0.1426 | 0.2875 | 0.0035 | 1.09 |
| 18 | 3.56 | 0.0186 | 0.0598 | 0.1206 | 0.0053 | 2.44 |
| 19 | 3.68 | 0.0469 | 0.1529 | 0.3092 | 0.0092 | 0.982 |
| 20 | 3.76 | 0.0450 | 0.1466 | 0.2964 | 0.0026 | 1.07 |
| 21 | 4.04 | 0.0838 | 0.2561 | 0.5138 | 0.0044 | 0.611 |
| 22 | 4.47 | 0.0441 | 0.1372 | 0.2760 | 0.0056 | 1.11 |
| 23 | 4.58 | 0.0598 | 0.1821 | 0.3655 | 0.0177 | 0.797 |
| 24 | 5.07 | 0.3981 | 1.2034 | 2.4152 | 0.0074 | 0.131 |
| 25 | 5.29 | 0.0628 | 0.1952 | 0.3933 | 0.0424 | 0.670 |
| 26 | 5.80 | 0.0785 | 0.2216 | 0.4411 | 0.3664 | 0.271 |
| 27 | 5.92 | 0.4952 | 1.3709 | 2.7213 | 0.0000 | 0.116 |
| 28 | 6.06 | 0.0525 | 0.1489 | 0.2966 | 0.0003 | 1.07 |
| 29 | 6.99 | 0.0331 | 0.0963 | 0.1927 | 0.3135 | 0.388 |
| 30 | 7.46 | 0.0511 | 0.1383 | 0.2741 | 0.1196 | 0.617 |
| 31 | 8.32 | 0.1297 | 0.4453 | 0.9087 | 0.0000 | 0.357 |
| 32 | 8.54 | 0.0288 | 0.0913 | 0.1845 | 0.1177 | 0.762 |
| 33 | 8.80 | 0.0206 | 0.0649 | 0.1308 | 0.1378 | 0.785 |
| 34 | 9.62 | 0.0539 | 0.1342 | 0.2629 | 0.1292 | 0.604 |
| 35 | 9.68 | 0.3826 | 0.8929 | 1.7347 | 0.3588 | 0.127 |
| 36 | 10.05 | 0.0187 | 0.0490 | 0.0964 | 0.3168 | 0.435 |
| 37 | 10.10 | 0.0239 | 0.0615 | 0.1207 | 0.1152 | 0.901 |
| 38 | 10.23 | 0.1142 | 0.3279 | 0.6535 | 0.0684 | 0.402 |
| 39 | 10.61 | 0.0662 | 0.1801 | 0.3565 | 0.0377 | 0.731 |
| 40 | 10.75 | 0.1755 | 0.4488 | 0.8805 | 0.0675 | 0.308 |
| 41 | 11.02 | 0.0169 | 0.0424 | 0.0831 | 0.0000 | 3.75 |
| 42 | 11.15 | 0.0490 | 0.1181 | 0.2299 | 0.1491 | 0.595 |

Over the whole mesh at 300 K, with the branches numbered by frequency and the means weighted by heat capacity:

| Branch | Mean THz | Heat capacity (kJ/(m³ K)) | Mean speed (km/s) | Mean width (THz) | Particle conductivity (mW/(m K)) |
| --- | --- | --- | --- | --- | --- |
| 1 | 0.60 | 37.7 | 0.687 | 0.0345 | 73.0 |
| 2 | 0.78 | 37.7 | 0.826 | 0.0446 | 72.0 |
| 3 | 0.97 | 37.6 | 0.802 | 0.0666 | 57.1 |
| 4 | 1.17 | 37.7 | 0.521 | 0.0966 | 9.2 |
| 5 | 1.45 | 37.6 | 0.421 | 0.0929 | 6.2 |
| 6 | 1.65 | 37.6 | 0.383 | 0.1072 | 3.5 |
| 7 | 1.80 | 37.5 | 0.340 | 0.1157 | 2.6 |
| 8 | 1.97 | 37.5 | 0.372 | 0.1363 | 2.5 |
| 9 | 2.10 | 37.4 | 0.372 | 0.1805 | 2.3 |
| 10 | 2.29 | 37.4 | 0.348 | 0.1384 | 2.5 |
| 11 | 2.45 | 37.3 | 0.365 | 0.2134 | 1.8 |
| 12 | 2.63 | 37.2 | 0.291 | 0.2464 | 1.4 |
| 13 | 2.76 | 37.2 | 0.289 | 0.1547 | 1.4 |
| 14 | 2.95 | 37.1 | 0.262 | 0.1806 | 1.0 |
| 15 | 3.13 | 37.0 | 0.395 | 0.1851 | 2.8 |
| 16 | 3.30 | 36.9 | 0.380 | 0.2099 | 1.7 |
| 17 | 3.45 | 36.8 | 0.336 | 0.2230 | 1.3 |
| 18 | 3.58 | 36.8 | 0.223 | 0.1449 | 0.9 |
| 19 | 3.70 | 36.7 | 0.267 | 0.2531 | 0.7 |
| 20 | 3.84 | 36.6 | 0.288 | 0.3737 | 0.9 |
| 21 | 4.09 | 36.5 | 0.203 | 0.2137 | 0.5 |
| 22 | 4.38 | 36.3 | 0.413 | 0.1971 | 2.1 |
| 23 | 4.56 | 36.2 | 0.220 | 0.2783 | 0.4 |
| 24 | 5.13 | 35.7 | 0.161 | 0.8667 | 0.1 |
| 25 | 5.31 | 35.6 | 0.226 | 0.3771 | 0.4 |
| 26 | 5.78 | 35.2 | 0.085 | 0.5737 | 0.0 |
| 27 | 5.99 | 35.0 | 0.141 | 0.5747 | 0.1 |
| 28 | 6.25 | 34.8 | 0.502 | 0.9803 | 0.7 |
| 29 | 7.00 | 34.1 | 0.073 | 0.3231 | 0.0 |
| 30 | 7.45 | 33.6 | 0.129 | 0.2449 | 0.2 |
| 31 | 8.47 | 32.5 | 0.396 | 0.4278 | 0.8 |
| 32 | 8.68 | 32.3 | 0.466 | 0.1840 | 2.6 |
| 33 | 8.85 | 32.1 | 0.381 | 0.1750 | 1.7 |
| 34 | 9.65 | 31.1 | 0.091 | 0.8498 | 0.0 |
| 35 | 9.80 | 30.9 | 0.297 | 0.6514 | 0.4 |
| 36 | 10.01 | 30.6 | 0.142 | 0.2571 | 0.2 |
| 37 | 10.10 | 30.5 | 0.216 | 0.2953 | 0.4 |
| 38 | 10.25 | 30.4 | 0.366 | 0.3097 | 0.9 |
| 39 | 10.69 | 29.8 | 0.243 | 0.3848 | 0.4 |
| 40 | 10.88 | 29.5 | 0.253 | 0.8245 | 0.2 |
| 41 | 11.12 | 29.2 | 0.315 | 0.2512 | 0.9 |
| 42 | 11.32 | 29.0 | 0.609 | 0.3476 | 2.3 |

The heat capacity comes to 1.47 MJ/(m³ K), and the last column to 0.261 W/(m K). The mean mode moves at 0.34 km/s and has a width of 0.30 THz, against a mean spacing between branches of 11.64/42 = 0.28 THz. Weighted by the particle conductivity, the median speed is 1.19 km/s, the median lifetime 7.0 ps and the median mean free path 8.5 nm.

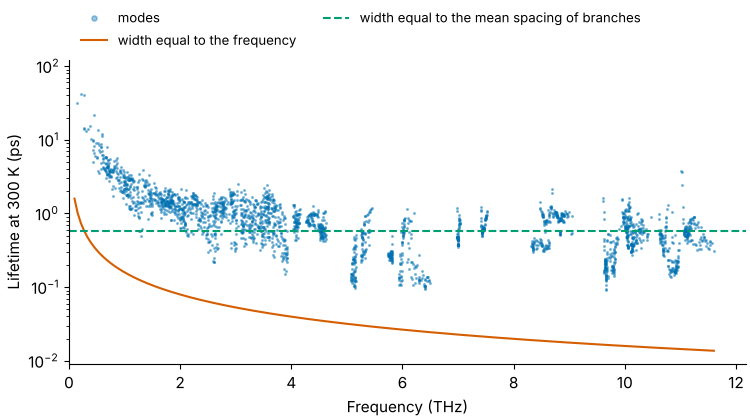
The lifetimes at 300 K of 2,500 modes of S2, picked at random from the mesh's distinct wave vectors. Modes below the dashed line overlap their neighbours, as do some above it where branches crowd. Below the solid line a mode would hardly oscillate, and none of those drawn lies there.

#### The conductivity

Conductivities are in W/(m K). x, y and z are the Cartesian axes in which the conventional cell's unit vectors are a = (1.000, 0.001, 0.005), b = (0.320, 0.947, 0.002), c = (0.177, 0.236, 0.956).

| T (K) | xx | yy | zz | yz | xz | xy | Mean as particles | Mean between branches | Mean in total | Width ÷ frequency, capped at 100%, mean by heat capacity |
| --- | --- | --- | --- | --- | --- | --- | --- | --- | --- | --- |
| 50 | 1.343 | 1.654 | 2.393 | 0.094 | 0.219 | −0.106 | 1.770 | 0.027 | 1.797 | 0.9% |
| 100 | 0.658 | 0.792 | 1.134 | 0.052 | 0.105 | −0.064 | 0.794 | 0.067 | 0.861 | 2.0% |
| 150 | 0.477 | 0.566 | 0.806 | 0.044 | 0.074 | −0.053 | 0.519 | 0.097 | 0.616 | 3.0% |
| 200 | 0.397 | 0.467 | 0.658 | 0.040 | 0.060 | −0.049 | 0.389 | 0.118 | 0.507 | 3.9% |
| 300 | 0.326 | 0.378 | 0.520 | 0.037 | 0.046 | −0.046 | 0.261 | 0.147 | 0.408 | 5.6% |
| 400 | 0.296 | 0.340 | 0.456 | 0.035 | 0.040 | −0.044 | 0.197 | 0.167 | 0.364 | 7.5% |
| 500 | 0.281 | 0.322 | 0.420 | 0.034 | 0.035 | −0.043 | 0.158 | 0.183 | 0.341 | 9.3% |
| 600 | 0.273 | 0.313 | 0.398 | 0.032 | 0.032 | −0.042 | 0.132 | 0.196 | 0.328 | 11.1% |
| 750 | 0.269 | 0.307 | 0.378 | 0.031 | 0.029 | −0.040 | 0.106 | 0.212 | 0.318 | 13.9% |
| 900 | 0.268 | 0.307 | 0.366 | 0.030 | 0.027 | −0.038 | 0.089 | 0.225 | 0.314 | 16.6% |

At 300 K the principal values are 0.284, 0.404 and 0.535, and the terms between branches give 36% of the mean. From 300 to 600 K the mean goes as T to the power −0.31, where particles with a classical heat capacity would give −1. The value at 50 K hangs on few modes, and is the least sure.

With the heat capacity C, the mean conductivity gives the diffusivity κ/C, which sets how fast a change of temperature spreads, and the effusivity √(κC), which sets how much heat a surface takes up.

| T (K) | κ (W/(m K)) | C (MJ/(m³ K)) | Diffusivity (mm²/s) | Effusivity (W √s/(m² K)) |
| --- | --- | --- | --- | --- |
| 100 | 0.861 | 0.978 | 0.881 | 920 |
| 300 | 0.408 | 1.47 | 0.278 | 770 |
| 600 | 0.328 | 1.55 | 0.211 | 710 |

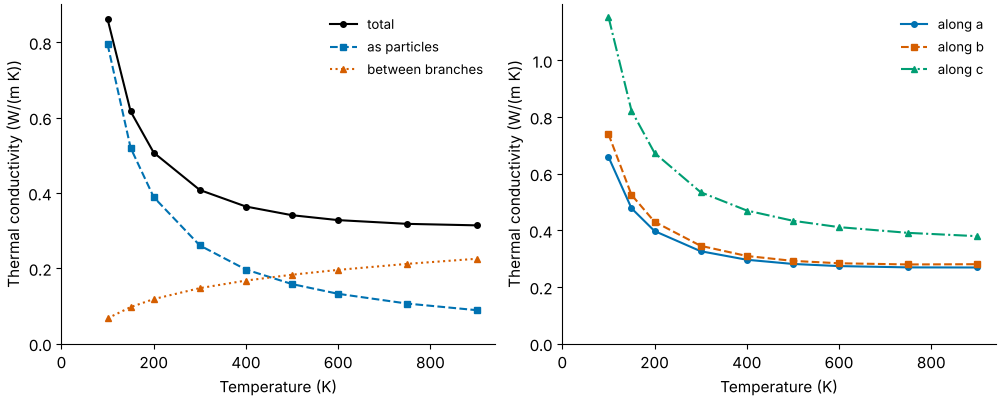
The lattice's thermal conductivity of S2, from the first run (on a mesh, with Lorentzian lines), as the mean over directions with its two parts (left), and in total along the conventional cell's axes (right).

#### Which phonons carry it

| Frequency (THz) | Particle conductivity at 300 K (mW/(m K)) |
| --- | --- |
| 0.00 to 0.58 | 125.0 |
| 0.58 to 1.16 | 81.3 |
| 1.16 to 1.74 | 14.7 |
| 1.74 to 2.33 | 9.3 |
| 2.33 to 2.91 | 5.2 |
| 2.91 to 3.49 | 6.5 |
| 3.49 to 4.07 | 2.9 |
| 4.07 to 4.65 | 3.0 |
| 4.65 to 5.23 | 0.1 |
| 5.23 to 5.81 | 0.5 |
| 5.81 to 6.40 | 0.8 |
| 6.40 to 6.98 | 0.1 |
| 6.98 to 7.56 | 0.2 |
| 7.56 to 8.14 | 0.0 |
| 8.14 to 8.72 | 2.5 |
| 8.72 to 9.30 | 2.6 |
| 9.30 to 9.89 | 0.4 |
| 9.89 to 10.47 | 1.6 |
| 10.47 to 11.05 | 0.7 |
| 11.05 to 11.63 | 3.1 |

| Mean free path up to (nm) | Share of the particle conductivity |
| --- | --- |
| 0.12 | 0.7% |
| 0.24 | 2.6% |
| 0.48 | 8.0% |
| 0.96 | 16.2% |
| 1.9 | 23.2% |
| 3.9 | 35.5% |
| 7.7 | 48.3% |
| 15 | 64.7% |
| 31 | 81.3% |
| 62 | 97.9% |

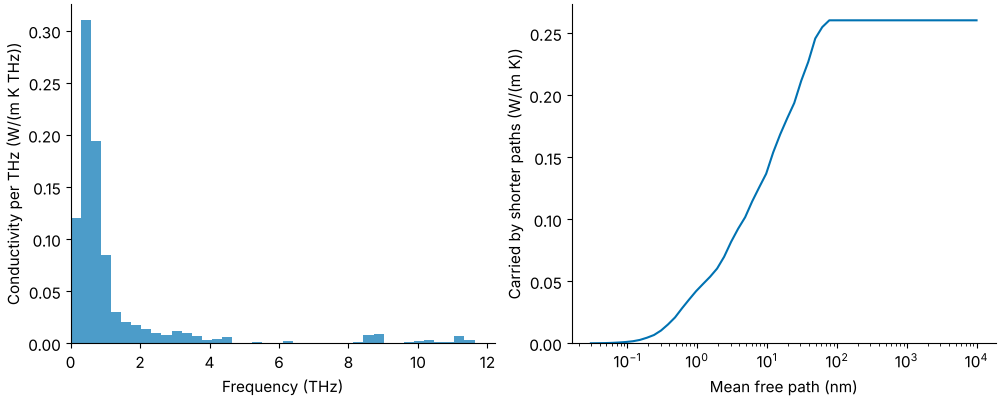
Which phonons of S2 carry the particle part of the conductivity at 300 K, by frequency (left) and accumulated over mean free path (right). Half of it comes from under 0.6 THz, and half from paths shorter than 8.5 nm.

Walls a distance L apart add a rate of about v/L to each mode. This is the mean conductivity with them, taking the terms between branches as unchanged, beside that of an isotopically pure crystal.

| T (K) | Large crystal | L = 10 nm | L = 30 nm | L = 100 nm | L = 1,000 nm | No isotopes |
| --- | --- | --- | --- | --- | --- | --- |
| 100 | 0.861 | 0.333 | 0.478 | 0.642 | 0.823 | 0.880 |
| 300 | 0.408 | 0.293 | 0.339 | 0.377 | 0.404 | 0.418 |
| 600 | 0.328 | 0.286 | 0.306 | 0.319 | 0.327 | 0.332 |

#### Convergence

At 300 K, as means over directions in W/(m K):

| Run | Wave vectors | Range of the constants (Å) | As particles | Between branches | Total |
| --- | --- | --- | --- | --- | --- |
| Main | 540 | 6.31 | 0.261 | 0.147 | 0.408 |
| Coarser mesh | 245 | 6.31 | 0.242 | 0.147 | 0.389 |
| Coarser mesh and shorter range | 245 | 5.18 | 0.216 | 0.151 | 0.366 |

The runs' differences give an error bar on the mean at 300 K. Where the finer mesh gives more, what a mesh misses is taken to go as its spacing.

| Source | Arithmetic | Change (W/(m K)) |
| --- | --- | --- |
| Mesh, carried on to an endless one | (0.408 − 0.389)/(∛(540/245) − 1) | 0.063 |
| Range of the constants | 0.366 − 0.389 | −0.023 |

The root of the sum of their squares is 0.067 W/(m K).

A finite mesh misses the longest sound waves, and relaxation times treat collisions that keep the crystal momentum as if they resisted the flow. Both tend to make the value too low, and leaving out four-phonon scattering and defects makes it too high.

### The polymorph's values

At 300 K the mean is 0.41 ± 0.07 W/(m K). That bar is the mean's alone, and covers the mesh and the range of the third-order constants, but those constants weren't tested against DFT for S2. It doesn't cover the harmonic supercell's size, four-phonon scattering, the shift of frequencies with temperature or defects, which may matter more.

At 300 K S2 conducts 0.326, 0.345 and 0.534 W/(m K) along its conventional axes a, b and c. Half of its particle part comes from mean free paths under 8.5 nm, and grains of 30 nm would bring the mean down to 0.339 W/(m K).

For these phonons DFT's structure of S2 was relaxed afresh in the learned potential, which changed it by −1.3% in volume and up to 1.58 Å in an atom's place. The phonons are those of the result, which can differ from the search's structure too. In S2 56% of the rms force at 600 K isn't harmonic, so its values at that temperature and above are rough. For Li in S2 42% of the rms force isn't harmonic at 100 K, so that element's motion is rough from there. No separate long-range electric term is added to the phonons, so the splitting of longitudinal from transverse optical modes is missing at Γ and rough near it. The values are for a perfect crystal, and assume that the phase survives at each temperature.

Relaxed in the learned potential, S2 has the same structure as S1, with no atom over 0.01 Å from its counterpart. So these values are that one structure's, and can't tell those polymorphs apart.

The terms between branches here have Lorentzian lines, which overstate the pairs of modes that lie far apart in frequency. A rough test took the modes as damped oscillators instead, with 16 wave vectors, a small supercell and the widths found before. At 300 K it lowers the mean conductivity of S2 by 6%, or 11% in the worst direction. So the values with Lorentzians are probably too high by about that much, which their bars don't cover.

Further known sources of error: the Lorentzian lines, which overstate the terms between branches.

## Inelastic neutron scattering of polymorph S2

The phonons here are calculated in the learned interatomic potential that was used for the structure search.

A neutron that creates a phonon loses that phonon's energy, so the scattering at each momentum transfer Q maps the spectrum. For one mode of angular frequency ω and eigenvector e, the strength is |Σ b·exp(−Q·U·Q/2)·(Q·e)/√m|²·(n + 1)·ħ/(2ω). Σ runs over the primitive cell's N atoms, b is the natural element's coherent scattering length in pymatgen's table, U the atom's mean square displacement, m its mass and n the mode's occupation. The dynamical matrix is taken at Q with the atoms' positions in its phases, so e already holds the phase factor through which the atoms interfere. S(Q, E) is the sum of the strengths in an energy bin, averaged over the directions of Q, and divided by N and by the bin's width. Modes under 0.1 THz are left out.

### Polymorph S2

The phonons are the learned potential's, from a supercell of 1582 atoms. In each of 40 shells of Q, 0.25 1/Å thick, 100 vectors were drawn at random. The table gives S(Q, E) in thousandths of fm² per meV and atom, averaged over ranges of Q in 1/Å. Empty rows are skipped. Below the optical modes the scattering comes from few of the vectors, and is the least sure. Warming fills the low modes, but its thermal factor also weakens every one-phonon line, so the warm spectrum can lie under the cold one at high energies.

| Energy (meV) | 20 K, Q 0 to 2 | 20 K, Q 2 to 4 | 20 K, Q 4 to 6 | 20 K, Q 6 to 8 | 20 K, Q 8 to 10 | 300 K, Q 2 to 10 |
| --- | --- | --- | --- | --- | --- | --- |
| 0.0 to 1.3 | 2.7 | 37.8 | 186.4 | 426.3 | 355.9 | 767.7 |
| 1.3 to 2.5 | 14.3 | 215.7 | 470.7 | 706.2 | 1181.9 | 1504.0 |
| 2.5 to 3.8 | 31.9 | 285.7 | 674.4 | 1101.7 | 1797.9 | 1512.7 |
| 3.8 to 5.0 | 19.3 | 193.1 | 443.3 | 763.3 | 1061.8 | 864.5 |
| 5.0 to 6.3 | 13.8 | 138.4 | 328.8 | 542.2 | 804.1 | 523.0 |
| 6.3 to 7.5 | 18.7 | 148.6 | 354.1 | 626.4 | 858.8 | 463.7 |
| 7.5 to 8.8 | 22.4 | 159.0 | 398.1 | 636.1 | 904.2 | 445.5 |
| 8.8 to 10.0 | 15.9 | 115.7 | 291.1 | 492.0 | 656.6 | 296.0 |
| 10.0 to 11.3 | 14.3 | 116.2 | 277.9 | 447.5 | 616.5 | 251.5 |
| 11.3 to 12.5 | 13.4 | 91.1 | 237.9 | 360.8 | 501.6 | 185.4 |
| 12.5 to 13.8 | 10.7 | 88.9 | 196.0 | 334.2 | 470.1 | 164.0 |
| 13.8 to 15.0 | 13.6 | 99.3 | 239.6 | 422.1 | 569.0 | 173.5 |
| 15.0 to 16.3 | 13.1 | 90.1 | 223.7 | 374.6 | 512.2 | 149.5 |
| 16.3 to 17.5 | 7.4 | 48.0 | 112.9 | 187.9 | 268.7 | 78.4 |
| 17.5 to 18.8 | 8.9 | 57.2 | 145.2 | 243.2 | 345.1 | 100.4 |
| 18.8 to 20.0 | 4.5 | 30.3 | 74.3 | 117.5 | 186.1 | 51.8 |
| 20.0 to 21.3 | 4.3 | 27.3 | 66.8 | 118.1 | 169.4 | 44.4 |
| 21.3 to 22.5 | 7.1 | 47.7 | 106.7 | 189.9 | 277.9 | 71.0 |
| 22.5 to 23.8 | 0.3 | 1.8 | 5.0 | 7.7 | 15.5 | 2.9 |
| 23.8 to 25.0 | 8.7 | 55.0 | 140.2 | 246.6 | 342.4 | 93.7 |
| 25.0 to 26.3 | 2.3 | 17.4 | 44.7 | 71.5 | 104.9 | 26.8 |
| 26.3 to 27.5 | 0.7 | 4.1 | 10.9 | 16.5 | 24.7 | 5.7 |
| 28.8 to 30.0 | 2.1 | 12.5 | 29.5 | 56.4 | 84.3 | 18.5 |
| 30.0 to 31.3 | 2.8 | 14.9 | 39.5 | 68.8 | 102.1 | 25.7 |
| 33.8 to 35.0 | 1.5 | 10.3 | 26.2 | 45.7 | 66.9 | 13.4 |
| 35.0 to 36.3 | 5.0 | 33.0 | 85.3 | 164.0 | 215.3 | 44.0 |
| 36.3 to 37.5 | 3.9 | 25.2 | 58.8 | 130.7 | 166.1 | 33.8 |
| 38.8 to 40.0 | 2.4 | 14.4 | 36.5 | 68.1 | 85.3 | 15.6 |
| 40.0 to 41.3 | 2.3 | 14.2 | 34.1 | 62.1 | 87.0 | 15.9 |
| 41.3 to 42.5 | 6.6 | 32.5 | 97.7 | 160.1 | 224.9 | 43.8 |
| 42.5 to 43.8 | 0.7 | 3.3 | 11.5 | 14.8 | 25.8 | 4.6 |
| 43.8 to 45.1 | 3.7 | 19.3 | 53.1 | 91.2 | 124.8 | 24.1 |
| 45.1 to 46.3 | 4.1 | 19.4 | 55.4 | 94.1 | 131.1 | 23.2 |
| 46.3 to 47.6 | 1.9 | 9.7 | 25.1 | 45.6 | 59.2 | 10.5 |
| 47.6 to 48.8 | 0.2 | 1.8 | 3.9 | 6.9 | 7.4 | 1.6 |

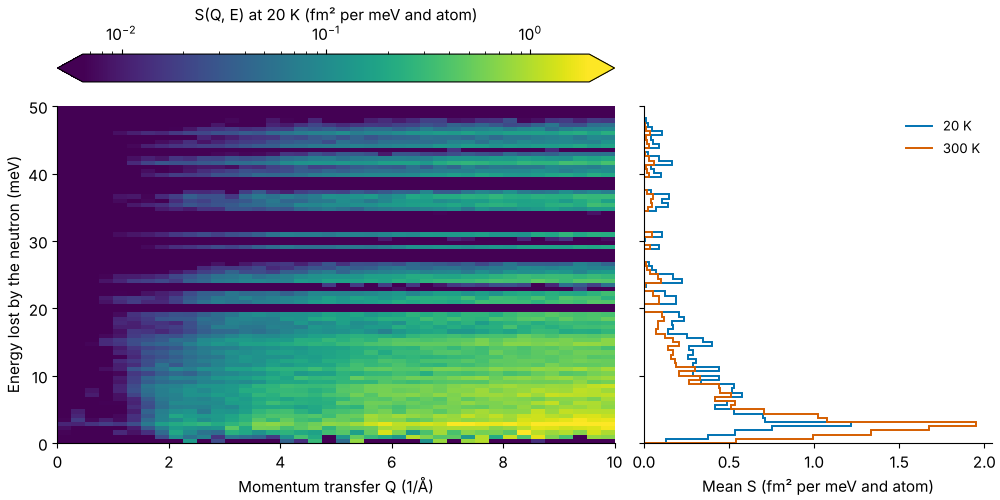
The coherent one-phonon scattering by a powder of S2 at 20 K (left, on a logarithmic scale), and its mean over Q from 2 to 10 1/Å at two temperatures (right). The speckle comes from sampling 100 vectors in each shell of Q.

These are the peaks of the mean spectrum at 20 K. A peak is a bin, 0.63 meV wide, that stands over three combined standard errors above the dip between it and any higher one. The search starts after the first bin that lies wholly above 0.1 THz, and at most the ten highest are listed.

| Energy (meV) | THz | S (fm² per meV and atom) | Standard error of S over ten batches of directions |
| --- | --- | --- | --- |
| 2.8 | 0.68 | 1.2180 | ±0.0307 |
| 5.9 | 1.44 | 0.4895 | ±0.0128 |
| 7.2 | 1.74 | 0.5745 | ±0.0131 |
| 9.7 | 2.35 | 0.4440 | ±0.0086 |
| 10.9 | 2.65 | 0.4419 | ±0.0085 |
| 13.5 | 3.25 | 0.2865 | ±0.0036 |
| 14.7 | 3.56 | 0.4027 | ±0.0084 |
| 18.5 | 4.46 | 0.2328 | ±0.0033 |
| 21.0 | 5.07 | 0.1908 | ±0.0032 |
| 24.1 | 5.82 | 0.2218 | ±0.0059 |

### Limits

As a test, six supercells were drawn from the harmonic phonons' own distribution of displacements, with zero-point motion. This is the rms force that the harmonic constants miss in them, as a share of the whole, at the first of 100, 300 and 600 K where it passes 40%. The test's supercell is smaller than the phonons', and has harmonic constants of its own. A large share need not shift an element's mean frequency much.

| T (K) | All atoms of S2 | Li | Cl | Pd | Sn |
| --- | --- | --- | --- | --- | --- |
| 100 | 20% | 42% | 21% | 15% | 18% |
| 600 | 56% | 89% | 58% | 32% | 40% |

The bars cover the sampling alone. Incoherent scattering, absorption, scattering by several phonons and the modes' widths are left out, as is which Q and E an instrument can reach. For these phonons DFT's structure of S2 was relaxed afresh in the learned potential, which changed it by −1.3% in volume and up to 1.58 Å in an atom's place. The phonons are those of the result, which can differ from the search's structure too. In S2 56% of the rms force at 600 K isn't harmonic, so its values at that temperature and above are rough. For Li in S2 42% of the rms force isn't harmonic at 100 K, so that element's motion is rough from there. No separate long-range electric term is added to the phonons, so the splitting of longitudinal from transverse optical modes is missing at Γ and rough near it.

Relaxed in the learned potential, S2 has the same structure as S1, with no atom over 0.01 Å from its counterpart. So these values are that one structure's, and can't tell those polymorphs apart.

## Powder patterns and thermal motion of polymorph S2

DFT here is VASP in r²SCAN+rVV10.

The phonons here are calculated in the learned interatomic potential that was used for the structure search.

A powder pattern is how a laboratory would recognise the phase. The lines' places follow from the cell by Bragg's law, λ = 2d sin θ, and their strengths from the structure factor F = Σ f·exp(−2π² g·U·g)·exp(2πi g·r), summed over the atoms. Here g is the reciprocal vector of length 1/d, r an atom's place, U its tensor of mean square displacements, and f its scattering strength. For X-rays f starts at the atomic number and falls with sin θ/λ, and for neutrons it's a fixed length, which doesn't grow with the atomic number. Both come from standard tables for neutral, natural atoms. The wavelength is set to λ = 1.5406 Å (copper Kα₁) throughout.

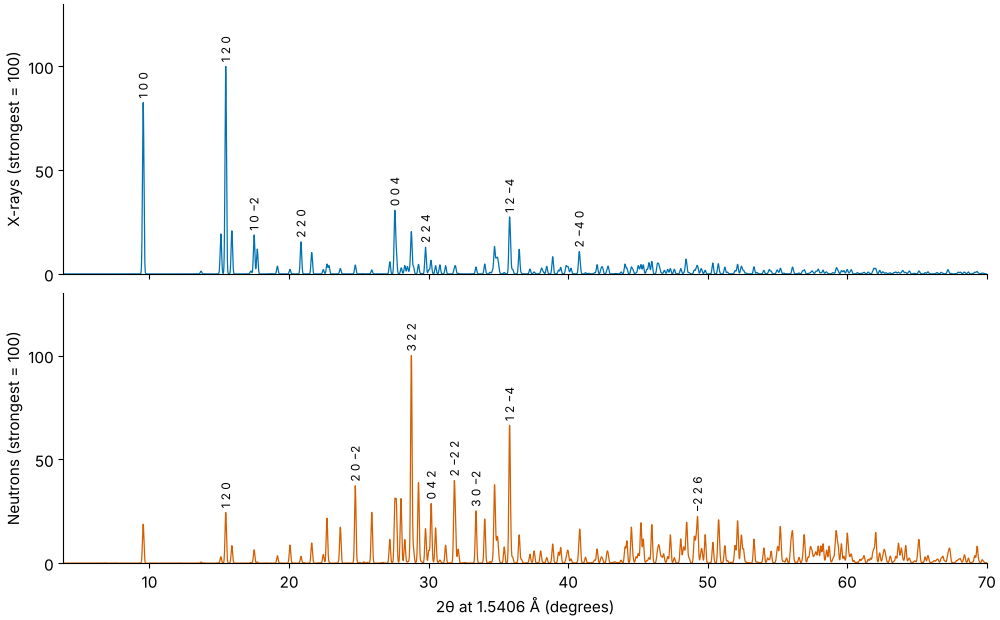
The calculated powder pattern of S2, for X-rays (top) and neutrons (bottom). Lines are given a full width of 0.12°, and some strong peaks are labelled, in the conventional cell of S2, by the reflection that adds the most at their top.

### Polymorph S2

DFT's static cell, in P1, has a = 9.751, b = 12.511 and c = 13.338 Å, with α = 73.8°, β = 80.2° and γ = 72.0°. The thermal strain comes from the learned potential's phonons in twelve strained cells. To first order it is the elastic compliance times Σ E·γ/V, where E is a mode's energy with its zero-point part, γ its Grüneisen tensor and V the volume. At 300 K that gives 0.57%, 1.87% and 1.76% along a, b and c. The cell then has a = 9.806, b = 12.746 and c = 13.573 Å, with α = 73.2°, β = 79.5° and γ = 71.6°, which is 3.5% larger in volume. The fractional coordinates are left as DFT's.

#### Thermal motion

An atom of mass m has U = Σ E·e·e*/(m·ω²), averaged over the mesh's wave vectors and summed over the branches, where E is a mode's energy with its zero-point part and e the atom's part of its eigenvector. These come from the learned potential's harmonic phonons, on a mesh of 12×12×8. A finite mesh misses a little of the longest waves' motion. At 300 K the distinct sites have the following, in Å², with B = 8π²U for the mean.

| Element and Wyckoff letter | x | y | z | Least U | Middle | Greatest | Mean U | B |
| --- | --- | --- | --- | --- | --- | --- | --- | --- |
| Li a | 0.7984 | 0.2171 | 0.1028 | 0.0296 | 0.0394 | 0.0829 | 0.0506 | 4.00 |
| Li a | 0.7565 | 0.0976 | 0.6583 | 0.0296 | 0.0394 | 0.0829 | 0.0506 | 4.00 |
| Li a | 0.7490 | 0.5900 | 0.1588 | 0.0296 | 0.0394 | 0.0829 | 0.0506 | 4.00 |
| Li a | 0.7564 | 0.6041 | 0.6497 | 0.0296 | 0.0394 | 0.0829 | 0.0506 | 4.00 |
| Cl a | 0.8070 | 0.6978 | 0.9556 | 0.0216 | 0.0362 | 0.0519 | 0.0366 | 2.89 |
| Cl a | 0.6922 | 0.9941 | 0.3577 | 0.0244 | 0.0391 | 0.0461 | 0.0365 | 2.88 |
| Cl a | 0.4104 | 0.2664 | 0.4421 | 0.0214 | 0.0295 | 0.1054 | 0.0521 | 4.11 |
| Cl a | 0.9802 | 0.1091 | 0.2136 | 0.0204 | 0.0276 | 0.0378 | 0.0286 | 2.26 |
| Cl a | 0.0934 | 0.2988 | 0.3231 | 0.0243 | 0.0313 | 0.0392 | 0.0316 | 2.49 |
| Cl a | 0.3822 | 0.0596 | 0.2083 | 0.0271 | 0.0489 | 0.0839 | 0.0533 | 4.21 |
| Cl a | 0.8318 | 0.4142 | 0.0906 | 0.0261 | 0.0352 | 0.0457 | 0.0357 | 2.82 |
| Cl a | 0.1987 | 0.0291 | 0.4991 | 0.0255 | 0.0367 | 0.0397 | 0.0340 | 2.68 |
| Cl a | 0.8031 | 0.1965 | 0.4569 | 0.0216 | 0.0362 | 0.0519 | 0.0366 | 2.89 |
| Cl a | 0.8296 | 0.9186 | 0.6059 | 0.0261 | 0.0352 | 0.0457 | 0.0357 | 2.82 |
| Cl a | 0.5677 | 0.7815 | 0.6644 | 0.0243 | 0.0309 | 0.0527 | 0.0360 | 2.84 |
| Cl a | 0.4099 | 0.7773 | 0.9407 | 0.0214 | 0.0295 | 0.1054 | 0.0521 | 4.11 |
| Cl a | 0.6960 | 0.9974 | 0.8506 | 0.0244 | 0.0391 | 0.0461 | 0.0365 | 2.88 |
| Cl a | 0.0958 | 0.8032 | 0.8253 | 0.0243 | 0.0313 | 0.0392 | 0.0316 | 2.49 |
| Cl a | 0.3808 | 0.0657 | 0.7015 | 0.0271 | 0.0489 | 0.0839 | 0.0533 | 4.21 |
| Cl a | 0.9763 | 0.1044 | 0.7079 | 0.0204 | 0.0276 | 0.0378 | 0.0286 | 2.26 |
| Cl a | 0.2065 | 0.5288 | 0.0015 | 0.0255 | 0.0367 | 0.0397 | 0.0340 | 2.68 |
| Cl a | 0.5602 | 0.2820 | 0.1818 | 0.0243 | 0.0309 | 0.0527 | 0.0360 | 2.84 |
| Cl a | 0.8032 | 0.2181 | 0.9243 | 0.0216 | 0.0362 | 0.0519 | 0.0366 | 2.89 |
| Cl a | 0.6978 | 0.4916 | 0.3492 | 0.0244 | 0.0391 | 0.0461 | 0.0365 | 2.88 |
| Cl a | 0.4055 | 0.7647 | 0.4430 | 0.0214 | 0.0295 | 0.1054 | 0.0521 | 4.11 |
| Cl a | 0.9701 | 0.6026 | 0.2064 | 0.0204 | 0.0276 | 0.0378 | 0.0286 | 2.26 |
| Cl a | 0.0932 | 0.8025 | 0.3185 | 0.0243 | 0.0313 | 0.0392 | 0.0316 | 2.49 |
| Cl a | 0.3800 | 0.5699 | 0.1973 | 0.0271 | 0.0489 | 0.0839 | 0.0533 | 4.21 |
| Cl a | 0.8144 | 0.9511 | 0.1011 | 0.0261 | 0.0352 | 0.0457 | 0.0357 | 2.82 |
| Cl a | 0.2040 | 0.5328 | 0.4934 | 0.0255 | 0.0367 | 0.0397 | 0.0340 | 2.68 |
| Cl a | 0.8026 | 0.6999 | 0.4473 | 0.0216 | 0.0362 | 0.0519 | 0.0366 | 2.89 |
| Cl a | 0.8285 | 0.4240 | 0.5981 | 0.0261 | 0.0352 | 0.0457 | 0.0357 | 2.82 |
| Cl a | 0.5701 | 0.2789 | 0.6709 | 0.0243 | 0.0309 | 0.0527 | 0.0360 | 2.84 |
| Cl a | 0.4120 | 0.2639 | 0.9485 | 0.0214 | 0.0295 | 0.1054 | 0.0521 | 4.11 |
| Cl a | 0.7008 | 0.5061 | 0.8435 | 0.0244 | 0.0391 | 0.0461 | 0.0365 | 2.88 |
| Cl a | 0.1050 | 0.3034 | 0.8182 | 0.0243 | 0.0313 | 0.0392 | 0.0316 | 2.49 |
| Cl a | 0.3832 | 0.5628 | 0.7037 | 0.0271 | 0.0489 | 0.0839 | 0.0533 | 4.21 |
| Cl a | 0.9788 | 0.6103 | 0.7039 | 0.0204 | 0.0276 | 0.0378 | 0.0286 | 2.26 |
| Cl a | 0.1957 | 0.0398 | 0.9986 | 0.0255 | 0.0367 | 0.0397 | 0.0340 | 2.68 |
| Cl a | 0.5731 | 0.7778 | 0.1689 | 0.0243 | 0.0309 | 0.0527 | 0.0360 | 2.84 |
| Pd a | 0.1539 | 0.9032 | 0.4171 | 0.0187 | 0.0228 | 0.0376 | 0.0263 | 2.08 |
| Pd a | 0.1398 | 0.9307 | 0.1636 | 0.0170 | 0.0231 | 0.0279 | 0.0226 | 1.79 |
| Pd a | 0.1549 | 0.9109 | 0.9179 | 0.0187 | 0.0228 | 0.0376 | 0.0263 | 2.08 |
| Pd a | 0.1403 | 0.9256 | 0.6658 | 0.0170 | 0.0231 | 0.0279 | 0.0226 | 1.79 |
| Pd a | 0.1590 | 0.4039 | 0.4151 | 0.0187 | 0.0228 | 0.0376 | 0.0263 | 2.08 |
| Pd a | 0.1423 | 0.4234 | 0.1661 | 0.0170 | 0.0231 | 0.0279 | 0.0226 | 1.79 |
| Pd a | 0.1652 | 0.4051 | 0.9160 | 0.0187 | 0.0228 | 0.0376 | 0.0263 | 2.08 |
| Pd a | 0.1468 | 0.4289 | 0.6603 | 0.0170 | 0.0231 | 0.0279 | 0.0226 | 1.79 |
| Sn a | 0.8903 | 0.0111 | 0.4211 | 0.0183 | 0.0262 | 0.0290 | 0.0245 | 1.93 |
| Sn a | 0.3500 | 0.2565 | 0.1338 | 0.0164 | 0.0288 | 0.0374 | 0.0276 | 2.18 |
| Sn a | 0.8912 | 0.0184 | 0.9200 | 0.0183 | 0.0262 | 0.0290 | 0.0245 | 1.93 |
| Sn a | 0.3477 | 0.7614 | 0.6278 | 0.0164 | 0.0288 | 0.0374 | 0.0276 | 2.18 |
| Sn a | 0.8966 | 0.5142 | 0.4140 | 0.0183 | 0.0262 | 0.0290 | 0.0245 | 1.93 |
| Sn a | 0.3505 | 0.7684 | 0.1263 | 0.0164 | 0.0288 | 0.0374 | 0.0276 | 2.18 |
| Sn a | 0.9055 | 0.5213 | 0.9058 | 0.0183 | 0.0262 | 0.0290 | 0.0245 | 1.93 |
| Sn a | 0.3531 | 0.2627 | 0.6263 | 0.0164 | 0.0288 | 0.0374 | 0.0276 | 2.18 |

| T (K) | Mean U of Li | Mean U of Cl | Mean U of Pd | Mean U of Sn |
| --- | --- | --- | --- | --- |
| 0 | 0.0120 | 0.0046 | 0.0021 | 0.0021 |
| 100 | 0.0210 | 0.0136 | 0.0085 | 0.0090 |
| 200 | 0.0352 | 0.0258 | 0.0164 | 0.0174 |
| 300 | 0.0506 | 0.0382 | 0.0245 | 0.0260 |
| 400 | 0.0664 | 0.0508 | 0.0326 | 0.0346 |
| 600 | 0.0985 | 0.0759 | 0.0488 | 0.0519 |
| 900 | 0.1469 | 0.1138 | 0.0732 | 0.0778 |

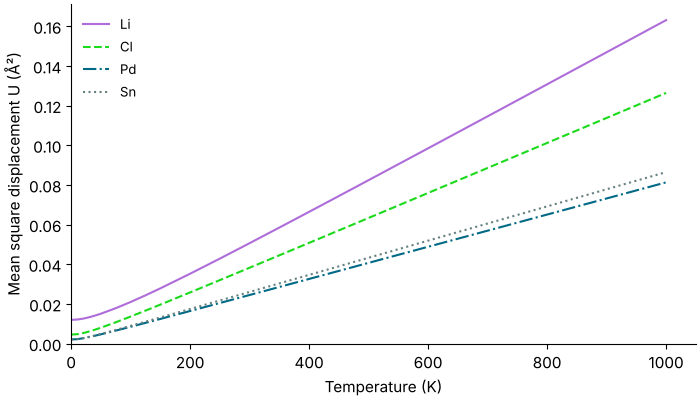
The harmonic mean square displacement along one direction in S2, averaged over directions and over each element's atoms. What remains at 0 K is zero-point motion.

#### The strongest X-ray line, worked through

For 1 2 0, d = 5.7258 Å, so 2θ = 15.46° and sin θ/λ = 0.0873 per Å. Each element's sum is over its atoms in the calculated cell of 56, and holds their phases and thermal factors.

| Element | f (electrons) | Sum, real part | Imaginary part |
| --- | --- | --- | --- |
| Li | 2.33 | 2.816 | 0.041 |
| Cl | 15.61 | 0.099 | 1.713 |
| Pd | 43.79 | 7.770 | −0.822 |
| Sn | 47.10 | 6.289 | −4.470 |

Adding f times each sum gives |F| = 680.9 electrons. The line's strength is |F|² times the number of equivalent reflections, 2, times the Lorentz and polarisation factor (1 + cos²2θ)/(sin²θ·cos θ) = 107.6. Neutrons have the same form without the factor 1 + cos²2θ.

#### Lines

From 2θ = 3.1° to 70°, 243 distinct reflections reach 1% of the strongest for X-rays or for neutrons. These are the 150 strongest. Reflections that overlap are listed apart.

| h k l | d (Å) | 2θ (°) | Equivalents | X-ray F (electrons) | X-ray strength (strongest = 100) | Neutron F (fm) | Neutron strength (strongest = 100) |
| --- | --- | --- | --- | --- | --- | --- | --- |
| 1 0 0 | 9.2550 | 9.55 | 2 | 379.5 | 82.5 | 44.7 | 18.8 |
| 0 2 0 | 5.8571 | 15.11 | 2 | 291.9 | 19.3 | 28.4 | 3.1 |
| 1 2 0 | 5.7258 | 15.46 | 2 | 680.9 | 100.0 | 82.3 | 24.5 |
| 1 0 2 | 5.5692 | 15.90 | 2 | 319.1 | 20.7 | 49.8 | 8.5 |
| 1 0 −2 | 5.0647 | 17.50 | 2 | 334.8 | 18.8 | 47.7 | 6.4 |
| 0 2 2 | 5.0007 | 17.72 | 2 | 270.6 | 11.9 | 14.0 | 0.5 |
| 2 0 0 | 4.6275 | 19.16 | 2 | 164.6 | 3.8 | 38.9 | 3.6 |
| 1 −2 0 | 4.4218 | 20.06 | 2 | 131.5 | 2.2 | 63.1 | 8.6 |
| 2 2 0 | 4.2561 | 20.85 | 2 | 364.0 | 15.4 | 40.5 | 3.3 |
| 2 2 2 | 4.1065 | 21.62 | 2 | 308.5 | 10.3 | 72.1 | 9.8 |
| 2 0 2 | 3.9561 | 22.46 | 2 | 144.8 | 2.1 | 49.0 | 4.2 |
| −1 2 2 | 3.9116 | 22.71 | 2 | 219.1 | 4.7 | 112.7 | 21.7 |
| 0 2 −2 | 3.8870 | 22.86 | 2 | 202.8 | 4.0 | 14.3 | 0.3 |
| 1 2 −2 | 3.7553 | 23.67 | 2 | 169.6 | 2.6 | 104.6 | 17.2 |
| 2 0 −2 | 3.5949 | 24.75 | 2 | 229.3 | 4.3 | 160.9 | 37.4 |
| 1 −2 2 | 3.4338 | 25.93 | 2 | 161.2 | 1.9 | 136.4 | 24.6 |
| 1 2 4 | 3.2736 | 27.22 | 2 | 296.3 | 5.9 | 97.2 | 11.4 |
| 0 0 4 | 3.2317 | 27.58 | 2 | 674.9 | 29.6 | 152.7 | 27.4 |
| 2 −2 0 | 3.2193 | 27.69 | 2 | 384.3 | 9.5 | 152.8 | 27.2 |
| 0 2 4 | 3.1830 | 28.01 | 2 | 111.6 | 0.8 | 151.1 | 26.0 |
| 2 2 −2 | 3.1785 | 28.05 | 2 | 190.9 | 2.3 | 76.8 | 6.7 |
| 1 0 4 | 3.1515 | 28.30 | 2 | 255.4 | 4.0 | 99.0 | 11.0 |
| 1 4 2 | 3.1312 | 28.48 | 2 | 242.4 | 3.6 | 21.7 | 0.5 |
| 3 2 2 | 3.1012 | 28.76 | 2 | 580.9 | 20.0 | 303.5 | 100.0 |
| 3 0 0 | 3.0850 | 28.92 | 2 | 244.4 | 3.5 | 79.0 | 6.7 |
| 1 4 0 | 3.0482 | 29.28 | 2 | 283.7 | 4.6 | 192.3 | 38.8 |
| 2 2 4 | 2.9978 | 29.78 | 2 | 483.4 | 12.9 | 127.1 | 16.4 |
| 2 4 2 | 2.9748 | 30.02 | 2 | 185.5 | 1.9 | 75.5 | 5.7 |
| −2 2 2 | 2.9608 | 30.16 | 2 | 244.0 | 3.2 | 99.3 | 9.8 |
| 0 4 2 | 2.9574 | 30.20 | 2 | 163.7 | 1.4 | 140.5 | 19.5 |
| 0 4 0 | 2.9286 | 30.50 | 2 | 275.4 | 4.0 | 132.1 | 17.0 |
| 3 0 2 | 2.9001 | 30.81 | 2 | 292.9 | 4.4 | 38.7 | 1.4 |
| 2 4 0 | 2.8629 | 31.22 | 2 | 281.9 | 4.0 | 96.1 | 8.6 |
| 2 −2 2 | 2.8084 | 31.84 | 2 | 199.2 | 1.9 | 199.9 | 35.8 |
| −1 2 4 | 2.8012 | 31.92 | 2 | 268.1 | 3.4 | 124.3 | 13.8 |
| 2 0 4 | 2.7846 | 32.12 | 2 | 70.4 | 0.2 | 86.8 | 6.6 |
| 3 0 −2 | 2.6810 | 33.39 | 2 | 276.8 | 3.3 | 174.9 | 25.1 |
| 1 4 4 | 2.6330 | 34.02 | 2 | 339.9 | 4.8 | 163.5 | 21.2 |
| −1 4 2 | 2.5818 | 34.72 | 2 | 554.1 | 12.1 | 203.6 | 31.7 |
| 3 2 −2 | 2.5785 | 34.76 | 2 | 157.3 | 1.0 | 100.9 | 7.8 |
| 0 2 −4 | 2.5726 | 34.85 | 2 | 382.7 | 5.7 | 88.2 | 5.9 |
| 2 4 4 | 2.5660 | 34.94 | 2 | 394.7 | 6.1 | 121.5 | 11.1 |
| 2 0 −4 | 2.5324 | 35.42 | 2 | 133.1 | 0.7 | 102.5 | 7.7 |
| 1 2 −4 | 2.5063 | 35.80 | 2 | 811.5 | 24.4 | 292.4 | 61.7 |
| 3 4 0 | 2.5021 | 35.86 | 2 | 356.0 | 4.7 | 111.2 | 8.9 |
| 3 −2 0 | 2.4604 | 36.49 | 2 | 577.4 | 11.8 | 139.5 | 13.6 |
| 4 2 2 | 2.4112 | 37.26 | 2 | 259.8 | 2.3 | 78.5 | 4.1 |
| 4 2 0 | 2.3928 | 37.56 | 2 | 163.4 | 0.9 | 93.2 | 5.7 |
| 2 4 −2 | 2.3643 | 38.03 | 2 | 125.4 | 0.5 | 95.3 | 5.9 |
| 3 4 4 | 2.3385 | 38.46 | 2 | 340.2 | 3.7 | 64.5 | 2.6 |
| 4 0 0 | 2.3138 | 38.89 | 2 | 516.0 | 8.2 | 119.6 | 8.9 |
| 2 2 −4 | 2.2903 | 39.31 | 2 | 245.0 | 1.8 | 92.0 | 5.2 |
| 3 −2 2 | 2.2815 | 39.46 | 2 | 324.6 | 3.1 | 110.6 | 7.4 |
| 1 −4 2 | 2.2606 | 39.84 | 2 | 347.9 | 3.5 | 51.5 | 1.6 |
| 1 2 6 | 2.2557 | 39.94 | 2 | 258.0 | 1.9 | 82.0 | 4.0 |
| 4 0 2 | 2.2516 | 40.01 | 2 | 301.3 | 2.6 | 84.3 | 4.2 |
| 2 −4 0 | 2.2109 | 40.78 | 2 | 540.2 | 8.1 | 111.8 | 7.1 |
| 0 2 6 | 2.2071 | 40.85 | 2 | 309.5 | 2.6 | 132.2 | 9.9 |
| 4 2 4 | 2.1455 | 42.08 | 2 | 358.2 | 3.3 | 87.3 | 4.1 |
| 4 0 −2 | 2.1119 | 42.78 | 2 | 214.1 | 1.1 | 89.8 | 4.2 |
| 2 6 2 | 2.1081 | 42.86 | 2 | 271.4 | 1.8 | 75.7 | 3.0 |
| 4 4 4 | 2.0533 | 44.07 | 2 | 348.5 | 2.8 | 91.8 | 4.2 |
| 2 4 6 | 2.0471 | 44.21 | 2 | 341.0 | 2.7 | 146.0 | 10.5 |
| 2 0 6 | 2.0332 | 44.53 | 2 | 373.6 | 3.2 | 187.4 | 17.1 |
| 3 2 −4 | 2.0185 | 44.87 | 2 | 152.8 | 0.5 | 78.5 | 3.0 |
| 0 6 2 | 2.0122 | 45.02 | 2 | 345.6 | 2.7 | 87.4 | 3.7 |
| 3 6 2 | 2.0038 | 45.21 | 2 | 328.1 | 2.4 | 173.0 | 14.2 |
| 3 2 6 | 2.0038 | 45.22 | 2 | 299.3 | 2.0 | 102.7 | 5.0 |
| 2 6 4 | 1.9969 | 45.38 | 2 | 446.3 | 4.3 | 155.5 | 11.4 |
| −3 2 4 | 1.9804 | 45.78 | 2 | 458.8 | 4.5 | 68.6 | 2.2 |
| 4 −2 0 | 1.9717 | 45.99 | 2 | 530.3 | 6.0 | 198.9 | 18.3 |
| −2 4 4 | 1.9558 | 46.39 | 2 | 453.3 | 4.3 | 100.3 | 4.6 |
| 0 6 0 | 1.9524 | 46.48 | 2 | 278.3 | 1.6 | 85.3 | 3.3 |
| 1 4 −4 | 1.9517 | 46.49 | 2 | 324.5 | 2.2 | 91.8 | 3.8 |
| 5 2 2 | 1.9485 | 46.57 | 2 | 290.9 | 1.7 | 100.7 | 4.6 |
| 0 4 −4 | 1.9435 | 46.70 | 2 | 119.2 | 0.3 | 80.7 | 2.9 |
| 3 4 6 | 1.9380 | 46.84 | 2 | 114.1 | 0.3 | 96.2 | 4.1 |
| 5 2 0 | 1.9266 | 47.13 | 2 | 326.1 | 2.1 | 81.5 | 2.9 |
| 3 6 4 | 1.9194 | 47.32 | 2 | 360.7 | 2.6 | 176.2 | 13.6 |
| 0 6 4 | 1.8915 | 48.06 | 2 | 362.3 | 2.5 | 163.4 | 11.4 |
| −4 2 2 | 1.8846 | 48.25 | 2 | 31.4 | 0.0 | 112.1 | 5.3 |
| 2 0 −6 | 1.8819 | 48.32 | 2 | 185.6 | 0.7 | 102.3 | 4.4 |
| 2 4 −4 | 1.8777 | 48.44 | 2 | 446.3 | 3.7 | 75.9 | 2.4 |
| 0 2 −6 | 1.8768 | 48.46 | 2 | 201.4 | 0.8 | 115.1 | 5.6 |
| 4 4 −2 | 1.8750 | 48.51 | 2 | 279.3 | 1.5 | 179.1 | 13.5 |
| 3 0 6 | 1.8564 | 49.03 | 2 | 226.1 | 0.9 | 106.1 | 4.7 |
| 1 −4 4 | 1.8559 | 49.04 | 2 | 217.5 | 0.9 | 132.5 | 7.3 |
| −3 4 2 | 1.8523 | 49.15 | 2 | 115.7 | 0.2 | 114.3 | 5.4 |
| 5 0 0 | 1.8510 | 49.18 | 2 | 367.3 | 2.5 | 119.6 | 5.9 |
| −2 2 6 | 1.8478 | 49.27 | 2 | 399.4 | 2.9 | 197.0 | 15.9 |
| −1 6 2 | 1.8474 | 49.29 | 2 | 168.6 | 0.5 | 110.8 | 5.0 |
| 4 6 2 | 1.8367 | 49.59 | 2 | 175.8 | 0.6 | 103.6 | 4.4 |
| 5 0 2 | 1.8290 | 49.82 | 2 | 311.5 | 1.7 | 183.9 | 13.6 |
| 5 2 4 | 1.8100 | 50.38 | 2 | 321.7 | 1.8 | 136.0 | 7.3 |
| 4 0 −4 | 1.7975 | 50.75 | 2 | 506.0 | 4.3 | 132.5 | 6.9 |
| 1 6 −2 | 1.7970 | 50.76 | 2 | 124.2 | 0.3 | 147.7 | 8.5 |
| 4 2 6 | 1.7951 | 50.82 | 2 | 211.7 | 0.8 | 158.9 | 9.8 |
| 5 4 4 | 1.7821 | 51.22 | 2 | 420.1 | 2.9 | 141.5 | 7.7 |
| 5 2 −2 | 1.7587 | 51.95 | 2 | 204.0 | 0.7 | 116.4 | 5.1 |
| 4 6 0 | 1.7534 | 52.12 | 2 | 288.1 | 1.3 | 109.1 | 4.4 |
| 0 6 −2 | 1.7526 | 52.15 | 2 | 460.8 | 3.4 | 207.9 | 16.2 |
| 3 4 −4 | 1.7458 | 52.37 | 2 | 282.6 | 1.3 | 125.0 | 5.8 |
| −1 6 4 | 1.7437 | 52.43 | 2 | 436.8 | 3.0 | 164.4 | 10.0 |
| 1 6 6 | 1.7395 | 52.57 | 2 | 242.9 | 0.9 | 120.5 | 5.4 |
| 2 −4 4 | 1.7169 | 53.32 | 2 | 477.5 | 3.4 | 179.1 | 11.6 |
| 1 2 8 | 1.6961 | 54.02 | 2 | 298.8 | 1.3 | 113.2 | 4.5 |
| 5 0 4 | 1.6810 | 54.55 | 2 | 189.9 | 0.5 | 115.0 | 4.6 |
| 2 2 8 | 1.6694 | 54.96 | 2 | 339.1 | 1.6 | 105.4 | 3.8 |
| 0 2 8 | 1.6672 | 55.04 | 2 | 189.9 | 0.5 | 126.6 | 5.5 |
| −2 4 6 | 1.6628 | 55.19 | 2 | 273.8 | 1.0 | 195.7 | 13.1 |
| 2 −6 0 | 1.6418 | 55.96 | 2 | 25.2 | 0.0 | 167.1 | 9.3 |
| 5 4 −2 | 1.6390 | 56.06 | 2 | 207.7 | 0.6 | 97.4 | 3.2 |
| 1 4 8 | 1.6388 | 56.07 | 2 | 426.8 | 2.5 | 174.7 | 10.1 |
| 4 6 6 | 1.6172 | 56.89 | 2 | 175.4 | 0.4 | 150.5 | 7.4 |
| 5 6 4 | 1.6162 | 56.93 | 2 | 282.0 | 1.0 | 115.9 | 4.4 |
| 0 0 8 | 1.6158 | 56.94 | 2 | 220.2 | 0.6 | 100.2 | 3.3 |
| 3 2 −6 | 1.6047 | 57.37 | 2 | 160.8 | 0.3 | 133.8 | 5.7 |
| 3 −2 6 | 1.6021 | 57.47 | 2 | 322.8 | 1.3 | 122.7 | 4.8 |
| 5 −2 2 | 1.5956 | 57.73 | 2 | 206.3 | 0.5 | 105.7 | 3.5 |
| 5 2 6 | 1.5912 | 57.91 | 2 | 240.9 | 0.7 | 106.2 | 3.6 |
| −1 2 8 | 1.5906 | 57.93 | 2 | 234.4 | 0.7 | 99.9 | 3.2 |
| 3 4 8 | 1.5861 | 58.11 | 2 | 203.6 | 0.5 | 144.2 | 6.5 |
| 5 6 0 | 1.5824 | 58.26 | 2 | 385.3 | 1.8 | 169.7 | 9.0 |
| 2 0 8 | 1.5758 | 58.53 | 2 | 223.4 | 0.6 | 130.8 | 5.3 |
| 1 8 2 | 1.5715 | 58.71 | 2 | 55.3 | 0.0 | 162.0 | 8.1 |
| 0 4 −6 | 1.5605 | 59.16 | 2 | 158.5 | 0.3 | 166.1 | 8.4 |
| 3 −4 4 | 1.5589 | 59.23 | 2 | 463.4 | 2.6 | 183.5 | 10.3 |
| 6 4 0 | 1.5560 | 59.35 | 2 | 313.5 | 1.2 | 149.0 | 6.8 |
| 6 4 4 | 1.5506 | 59.57 | 2 | 298.7 | 1.0 | 169.2 | 8.7 |
| 3 8 4 | 1.5461 | 59.76 | 2 | 359.8 | 1.5 | 99.2 | 3.0 |
| 5 0 −4 | 1.5406 | 60.00 | 2 | 402.6 | 1.9 | 209.5 | 13.2 |
| 4 −4 2 | 1.5383 | 60.10 | 2 | 137.6 | 0.2 | 114.2 | 3.9 |
| 5 2 −4 | 1.5338 | 60.29 | 2 | 398.6 | 1.8 | 111.5 | 3.7 |
| 6 2 −2 | 1.4994 | 61.82 | 2 | 236.8 | 0.6 | 113.8 | 3.7 |
| 2 6 8 | 1.4975 | 61.92 | 2 | 383.5 | 1.6 | 104.1 | 3.1 |
| 3 8 0 | 1.4947 | 62.04 | 2 | 344.7 | 1.3 | 173.1 | 8.5 |
| 3 0 8 | 1.4947 | 62.04 | 2 | 330.9 | 1.2 | 139.1 | 5.5 |
| 4 2 8 | 1.4885 | 62.33 | 2 | 364.1 | 1.4 | 109.6 | 3.4 |
| 1 6 8 | 1.4819 | 62.64 | 2 | 115.6 | 0.1 | 117.1 | 3.9 |
| 0 8 0 | 1.4643 | 63.48 | 2 | 310.5 | 1.0 | 106.5 | 3.1 |
| 2 8 6 | 1.4609 | 63.64 | 2 | 235.4 | 0.6 | 133.6 | 4.9 |
| 3 6 −4 | 1.4601 | 63.68 | 2 | 155.8 | 0.2 | 132.8 | 4.8 |
| 4 −2 6 | 1.4563 | 63.87 | 2 | 197.4 | 0.4 | 155.8 | 6.6 |
| −5 2 4 | 1.4496 | 64.20 | 2 | 149.6 | 0.2 | 141.8 | 5.4 |
| 4 8 0 | 1.4314 | 65.11 | 2 | 280.1 | 0.8 | 159.0 | 6.7 |
| −2 6 6 | 1.4304 | 65.17 | 2 | 263.4 | 0.7 | 130.7 | 4.5 |
| 6 6 0 | 1.4187 | 65.77 | 2 | 307.1 | 0.9 | 106.8 | 3.0 |
| 7 4 2 | 1.3890 | 67.36 | 2 | 83.3 | 0.1 | 133.3 | 4.5 |
| 5 2 8 | 1.3703 | 68.41 | 2 | 244.0 | 0.5 | 109.7 | 3.0 |
| 5 −4 2 | 1.3546 | 69.31 | 2 | 303.6 | 0.8 | 175.1 | 7.5 |

### Limits

As a test, six supercells were drawn from the harmonic phonons' own distribution of displacements, with zero-point motion. This is the rms force that the harmonic constants miss in them, as a share of the whole, at the first of 100, 300 and 600 K where it passes 40%. The test's supercell is smaller than the phonons', and has harmonic constants of its own. A large share need not shift an element's mean frequency much.

| T (K) | All atoms of S2 | Li | Cl | Pd | Sn |
| --- | --- | --- | --- | --- | --- |
| 100 | 20% | 42% | 21% | 15% | 18% |
| 600 | 56% | 89% | 58% | 32% | 40% |

Texture, absorption, anomalous scattering and diffuse scattering are left out. The peaks' angles have no error bar, since the learned potential's relaxed structure is too far from DFT's for their lines to be compared. For these phonons DFT's structure of S2 was relaxed afresh in the learned potential, which changed it by −1.3% in volume and up to 1.58 Å in an atom's place. Only the thermal motion and expansion come from the result, which can differ from the search's structure too. In S2 56% of the rms force at 600 K isn't harmonic, so its values at that temperature and above are rough. For Li in S2 42% of the rms force isn't harmonic at 100 K, so that element's motion is rough from there. No separate long-range electric term is added to the phonons, so the splitting of longitudinal from transverse optical modes is missing at Γ and rough near it.

Relaxed in the learned potential, S2 has the same structure as S1, with no atom over 0.01 Å from its counterpart. So the thermal motion and expansion here are that one structure's, and can't tell those polymorphs apart.

Further known sources of error: a numerical error that none of the above covers.

## Local structure and the atoms' vibrations of polymorph S2

The phonons here are calculated in the learned interatomic potential that was used for the structure search.

Total scattering and X-ray absorption fine structure see distances between atoms, blurred by vibration. Neighbours tend to move together, so the blur is less than their separate motions would give. For two atoms joined by the unit vector d, the mean square relative displacement is σ² = d·U₁·d + d·U₂·d − 2⟨(d·u₁)(d·u₂)⟩, where U is an atom's own mean square displacement and the last term is summed over all the phonons with their phases.

### Polymorph S2

The phonons are the learned potential's, from a supercell of 1582 atoms and a mesh of 12×12×8 wave vectors. Distances are those of its static structure, with no thermal expansion.

#### Near contacts

Each row is a set of contacts that symmetry makes equal, in the first shell of its two elements. Two elements are listed if their shortest distance is within 1.25 times the larger of their nearest-neighbour distances. A shell ends at the widest gap in their distances that begins within 1.35 times the shortest. σ² is in Å². The last column is the share of the two atoms' separate motion at 300 K that their moving together removes.

| Pair | Length (Å) | In the primitive cell | σ² at 20 K | σ² at 100 K | σ² at 200 K | σ² at 300 K | σ² at 450 K | σ² at 600 K | Correlation |
| --- | --- | --- | --- | --- | --- | --- | --- | --- | --- |
| Li–Cl | 2.371 | 1 | 0.0093 | 0.0099 | 0.0123 | 0.0159 | 0.0220 | 0.0285 | 80% |
| Li–Cl | 2.382 | 1 | 0.0092 | 0.0101 | 0.0130 | 0.0170 | 0.0236 | 0.0306 | 77% |
| Li–Cl | 2.440 | 1 | 0.0098 | 0.0110 | 0.0147 | 0.0195 | 0.0274 | 0.0356 | 66% |
| Li–Cl | 2.542 | 1 | 0.0156 | 0.0189 | 0.0289 | 0.0405 | 0.0589 | 0.0776 | 64% |
| Li–Cl | 2.700 | 1 | 0.0203 | 0.0321 | 0.0550 | 0.0797 | 0.1176 | 0.1560 | 29% |
| Pd–Cl | 2.299 | 1 | 0.0020 | 0.0021 | 0.0025 | 0.0032 | 0.0044 | 0.0057 | 95% |
| Pd–Cl | 2.303 | 1 | 0.0020 | 0.0021 | 0.0025 | 0.0032 | 0.0044 | 0.0057 | 94% |
| Pd–Cl | 2.307 | 1 | 0.0020 | 0.0021 | 0.0025 | 0.0032 | 0.0044 | 0.0056 | 94% |
| Pd–Cl | 2.319 | 1 | 0.0021 | 0.0022 | 0.0027 | 0.0034 | 0.0048 | 0.0062 | 95% |
| Pd–Cl | 2.468 | 1 | 0.0029 | 0.0033 | 0.0047 | 0.0064 | 0.0092 | 0.0121 | 84% |
| Pd–Cl | 2.534 | 1 | 0.0032 | 0.0038 | 0.0057 | 0.0080 | 0.0115 | 0.0152 | 81% |
| Sn–Cl | 2.317 | 1 | 0.0017 | 0.0017 | 0.0020 | 0.0024 | 0.0033 | 0.0042 | 96% |
| Sn–Cl | 2.331 | 1 | 0.0017 | 0.0018 | 0.0021 | 0.0027 | 0.0037 | 0.0047 | 94% |
| Sn–Cl | 2.344 | 1 | 0.0018 | 0.0019 | 0.0022 | 0.0028 | 0.0038 | 0.0049 | 94% |
| Sn–Cl | 2.353 | 1 | 0.0018 | 0.0019 | 0.0022 | 0.0028 | 0.0038 | 0.0048 | 95% |
| Sn–Cl | 2.391 | 1 | 0.0020 | 0.0020 | 0.0025 | 0.0032 | 0.0044 | 0.0057 | 95% |
| Sn–Cl | 2.442 | 1 | 0.0022 | 0.0024 | 0.0032 | 0.0042 | 0.0059 | 0.0076 | 92% |
| Sn–Cl | 2.717 | 1 | 0.0041 | 0.0060 | 0.0100 | 0.0144 | 0.0212 | 0.0281 | 74% |
| Sn–Pd | 2.478 | 1 | 0.0013 | 0.0014 | 0.0019 | 0.0026 | 0.0037 | 0.0049 | 93% |
| Sn–Pd | 2.486 | 1 | 0.0013 | 0.0014 | 0.0020 | 0.0027 | 0.0039 | 0.0051 | 93% |

Where a shell is narrow, a measurement sees its thermal σ² and the static variance of its lengths added together. By kind, and split at any gap of over 0.2 Å, these are:

| Pair | Contacts in the primitive cell | Mean length (Å) | Static variance (Å²) | Thermal σ² at 20 K (Å²) | At 300 K | Range of lengths (Å) | Range of σ² at 300 K |
| --- | --- | --- | --- | --- | --- | --- | --- |
| Li–Cl | 5 | 2.487 | 0.0150 | 0.0128 | 0.0345 | 2.371 to 2.700 | 0.0159 to 0.0797 |
| Pd–Cl | 6 | 2.372 | 0.0088 | 0.0024 | 0.0046 | 2.299 to 2.534 | 0.0032 to 0.0080 |
| Sn–Cl from 2.32 Å | 6 | 2.363 | 0.0018 | 0.0019 | 0.0030 | 2.317 to 2.442 | 0.0024 to 0.0042 |
| Sn–Cl from 2.72 Å | 1 | 2.717 | 0.0000 | 0.0041 | 0.0144 | 2.717 to 2.717 | 0.0144 to 0.0144 |
| Sn–Pd | 2 | 2.482 | 0.0000 | 0.0013 | 0.0027 | 2.478 to 2.486 | 0.0026 to 0.0027 |

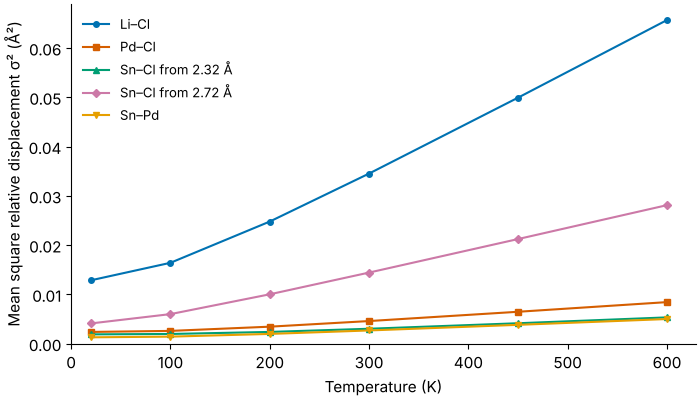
The mean σ² of each kind of near contact in S2. A stiff bond has a small value that rises slowly.

#### Pair distribution

Every pair within 13.5 Å adds a Gaussian of variance σ² at its distance. With ρᵢⱼ(r) the pairs of two elements per Å and per atom, each counted from both of its atoms, ρ the atoms per Å³ and w an element's weight, G(r) = Σ wᵢ·wⱼ·ρᵢⱼ(r)/(⟨w⟩²·r) − 4πr·ρ. Here ρ = 1/26.096. For X-rays w is taken as the atomic number, and for neutrons it is the natural element's scattering length in pymatgen's table. That length is negative for Li, whose pairs with the other elements give negative peaks. At 300 K, in 1/Å²:

| r (Å) | X-rays | neutrons |
| --- | --- | --- |
| 1.20 | −0.58 | −0.58 |
| 1.30 | −0.63 | −0.63 |
| 1.40 | −0.67 | −0.67 |
| 1.50 | −0.72 | −0.72 |
| 1.60 | −0.77 | −0.77 |
| 1.70 | −0.82 | −0.82 |
| 1.80 | −0.87 | −0.87 |
| 1.90 | −0.91 | −0.92 |
| 2.00 | −0.96 | −0.97 |
| 2.10 | −1.00 | −1.03 |
| 2.20 | −0.53 | −0.76 |
| 2.30 | 3.42 | 2.01 |
| 2.40 | 2.99 | 1.07 |
| 2.50 | 3.04 | −0.04 |
| 2.60 | −0.48 | −0.94 |
| 2.70 | −0.98 | −1.14 |
| 2.80 | −1.14 | −1.24 |
| 2.90 | −1.27 | −1.33 |
| 3.00 | −1.21 | −1.27 |
| 3.10 | −0.75 | −0.95 |
| 3.20 | 0.19 | −0.25 |
| 3.30 | 1.09 | 0.80 |
| 3.40 | 1.23 | 1.80 |
| 3.50 | 0.74 | 2.33 |
| 3.60 | 0.18 | 2.26 |
| 3.70 | −0.21 | 1.70 |
| 3.80 | −0.36 | 0.97 |
| 3.90 | −0.30 | 0.40 |
| 4.00 | −0.26 | 0.04 |
| 4.10 | −0.34 | −0.21 |
| 4.20 | −0.40 | −0.31 |
| 4.30 | −0.31 | −0.27 |
| 4.40 | −0.17 | −0.16 |
| 4.50 | −0.11 | 0.02 |
| 4.60 | −0.19 | 0.19 |
| 4.70 | −0.48 | −0.27 |
| 4.80 | −0.60 | −0.60 |
| 4.90 | −0.47 | −0.62 |
| 5.00 | −0.42 | −0.66 |
| 5.10 | −0.45 | −0.73 |
| 5.20 | −0.38 | −0.72 |
| 5.30 | −0.33 | −0.64 |
| 5.40 | −0.38 | −0.50 |
| 5.50 | −0.43 | −0.34 |
| 5.60 | −0.39 | −0.23 |
| 5.70 | −0.27 | −0.13 |
| 5.80 | −0.07 | −0.01 |
| 5.90 | 0.19 | 0.13 |
| 6.00 | 0.43 | 0.29 |
| 6.10 | 0.57 | 0.42 |
| 6.20 | 0.66 | 0.50 |
| 6.30 | 0.73 | 0.53 |
| 6.40 | 0.78 | 0.53 |
| 6.50 | 0.79 | 0.53 |
| 6.60 | 0.69 | 0.54 |
| 6.70 | 0.40 | 0.45 |
| 6.80 | 0.01 | 0.22 |
| 6.90 | −0.32 | −0.07 |
| 7.00 | −0.51 | −0.32 |
| 7.10 | −0.56 | −0.48 |
| 7.20 | −0.47 | −0.51 |
| 7.30 | −0.26 | −0.44 |
| 7.40 | 0.05 | −0.29 |
| 7.50 | 0.43 | −0.08 |
| 7.60 | 0.78 | 0.15 |
| 7.70 | 0.98 | 0.37 |
| 7.80 | 0.99 | 0.54 |
| 7.90 | 0.83 | 0.62 |
| 8.00 | 0.57 | 0.59 |

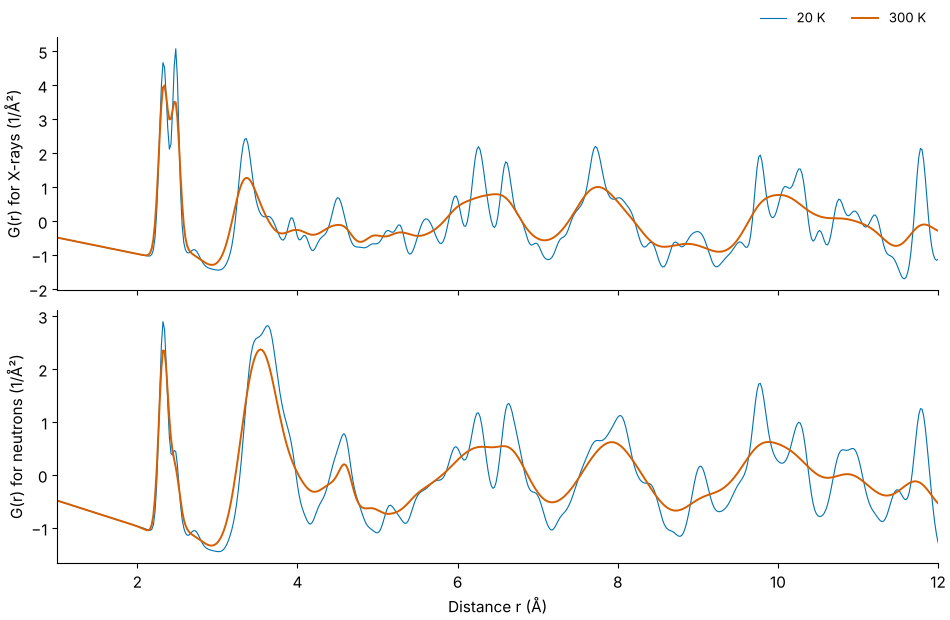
The reduced pair distribution function of S2 at 20 and 300 K, weighted for X-rays and for neutrons. The peaks' widths come from harmonic vibration alone, with no instrument's blur.

#### Kinetic energies and isotopes

An atom's kinetic energy K is half of its share of every mode's energy, and its mean force constant is its mass times its mean square angular frequency. K exceeds the classical 3kT/2 by an amount that, when hot, goes as the force constant over the mass, so among one element's sites the stiffest draws the heavy isotopes most. Modes too soft to count elsewhere are given their classical energy here. For a nominal isotope one unit heavier than the element's mean mass m, whether or not it has one, ln β = (K/kT − 3/2)/(m + 1), to first order in the mass. For the first site below at 300 K that is (44.676/25.852 − 1.5)/(6.94 + 1) = 28.73×10⁻³. Between two phases at equilibrium the difference of their 1000 ln β is the vibrational part of the fractionation, per thousand. In the heaviest elements the nucleus's size matters more.

| Element | Atoms | Nearest neighbour (Å) | K at 20 K (meV) | K at 300 K | K at 600 K | Force constant (N/m) | 1000 ln β at 300 K | At 600 K |
| --- | --- | --- | --- | --- | --- | --- | --- | --- |
| Li | 1 | 2.371 | 25.160 | 44.676 | 80.593 | 34 | 28.73 | 7.40 |
| Cl | 1 | 2.331 | 16.084 | 41.939 | 79.185 | 92 | 3.35 | 0.86 |
| Cl | 1 | 2.344 | 16.311 | 41.883 | 79.151 | 90 | 3.30 | 0.85 |
| Cl | 1 | 2.391 | 16.618 | 41.806 | 79.104 | 88 | 3.21 | 0.82 |
| Cl | 1 | 2.371 | 15.942 | 41.233 | 78.801 | 70 | 2.61 | 0.66 |
| Cl | 1 | 2.299 | 20.219 | 42.987 | 79.714 | 122 | 4.47 | 1.15 |
| Cl | 1 | 2.317 | 14.710 | 41.693 | 79.060 | 85 | 3.09 | 0.80 |
| Cl | 1 | 2.382 | 15.125 | 41.335 | 78.860 | 74 | 2.71 | 0.69 |
| Cl | 1 | 2.307 | 19.655 | 42.786 | 79.609 | 116 | 4.25 | 1.09 |
| Cl | 1 | 2.353 | 15.833 | 41.762 | 79.088 | 87 | 3.17 | 0.81 |
| Pd | 1 | 2.299 | 13.517 | 41.005 | 78.693 | 193 | 0.80 | 0.20 |
| Pd | 1 | 2.303 | 14.057 | 41.175 | 78.781 | 208 | 0.86 | 0.22 |
| Sn | 1 | 2.331 | 13.995 | 41.358 | 78.881 | 252 | 0.83 | 0.21 |
| Sn | 1 | 2.317 | 14.085 | 41.446 | 78.928 | 261 | 0.86 | 0.22 |

### Limits

As a test, six supercells were drawn from the harmonic phonons' own distribution of displacements, with zero-point motion. This is the rms force that the harmonic constants miss in them, as a share of the whole, at the first of 100, 300 and 600 K where it passes 40%. The test's supercell is smaller than the phonons', and has harmonic constants of its own. A large share need not shift an element's mean frequency much.

| T (K) | All atoms of S2 | Li | Cl | Pd | Sn |
| --- | --- | --- | --- | --- | --- |
| 100 | 20% | 42% | 21% | 15% | 18% |
| 600 | 56% | 89% | 58% | 32% | 40% |

The motion is harmonic, so the peaks are symmetric. These values have no error bar of their own. For these phonons DFT's structure of S2 was relaxed afresh in the learned potential, which changed it by −1.3% in volume and up to 1.58 Å in an atom's place. The phonons are those of the result, which can differ from the search's structure too. In S2 56% of the rms force at 600 K isn't harmonic, so its values at that temperature and above are rough. For Li in S2 42% of the rms force isn't harmonic at 100 K, so that element's motion is rough from there. No separate long-range electric term is added to the phonons, so the splitting of longitudinal from transverse optical modes is missing at Γ and rough near it.

Relaxed in the learned potential, S2 has the same structure as S1, with no atom over 0.01 Å from its counterpart. So these values are that one structure's, and can't tell those polymorphs apart.

## Optical properties of LiSn2Pd2Cl9 in polymorph S2

It is one ordered structure, in space group P1.

#### Set-up

The cell has 56 atoms, and these vectors in Å, which fix the axes x, y and z and all fractional coordinates: a₁ = (9.7511, -0.0543, 0.0115); a₂ = (3.9271, 11.8790, 0.0292); a₃ = (2.2709, 3.1310, 12.7653). The ground state is that of r²SCAN+rVV10 in VASP, at 600 eV on a 2×2×2 mesh, with 520 valence electrons.

```
       N       E                     dE             d eps       ncg     rms          rms(c)
DAV:   1    -0.647997608210E+03   -0.64800E+03   -0.14555E+01  9344   0.206E+01    0.748E+00
DAV:   2    -0.647268505488E+03    0.72910E+00   -0.38808E+00  9640   0.211E+01    0.487E+00
DAV:   3    -0.647291306650E+03   -0.22801E-01   -0.79970E-01  9856   0.516E+00    0.267E+00
DAV:   4    -0.647295800507E+03   -0.44939E-02   -0.11998E-01  9656   0.213E+00    0.171E+00
DAV:   5    -0.647301528673E+03   -0.57282E-02   -0.45316E-02  9920   0.104E+00    0.313E-01
DAV:   6    -0.647301605200E+03   -0.76527E-04   -0.10129E-02  9896   0.602E-01    0.231E-01
DAV:   7    -0.647301299189E+03    0.30601E-03   -0.13033E-03  9248   0.183E-01    0.175E-01
DAV:   8    -0.647301024824E+03    0.27437E-03   -0.78308E-04  8848   0.114E-01    0.463E-02
DAV:   9    -0.647300985087E+03    0.39737E-04   -0.60725E-05  4552   0.748E-02    0.272E-02
DAV:  10    -0.647300957540E+03    0.27547E-04   -0.25001E-05  3888   0.653E-02    0.131E-02
DAV:  11    -0.647300940880E+03    0.16660E-04   -0.15409E-05  3648   0.495E-02
   1 F= -.64730094E+03 E0= -.64730094E+03  d E =-.197870E-16
```

Its density was then held while many empty bands were found on other meshes. ε₂ is the sum of the squared dipoles of all the vertical transitions at each energy, broadened by Gaussians of 0.1 eV, since tetrahedra need too much memory in so large a cell. This treats electrons and holes as independent, so it has no excitons, no local fields and no transitions that need a phonon. These are the optical run's main settings.

```
ENCUT = 600
NBANDS = 665
ISMEAR = 0
SIGMA = 0.1
METAGGA = R2SCAN
LUSE_VDW = True
BPARAM = 11.95
CPARAM = 0.0093
ICHARG = 11
LOPTICS = True
OMEGAMAX = 120
NEDOS = 12001
CSHIFT = 1e-06
```

#### Convergence

On the 2×1×1 mesh VASP's real part begins with the static tensor:

```
  frequency dependent      REAL DIELECTRIC FUNCTION (independent particle, no local field effects) density-density
     E(ev)        X           Y           Z
    0.000000    4.393014    4.646039    4.559464
```

On the 3×2×2 mesh VASP's real part begins with the static tensor:

```
  frequency dependent      REAL DIELECTRIC FUNCTION (independent particle, no local field effects) density-density
     E(ev)        X           Y           Z
    0.000000    4.379523    4.629850    4.497193
```

| Mesh | Distinct points | Bands | Complete to (eV) | Least direct gap (eV) | ε₁(0) along x | Along y | Along z | Mean |
| --- | --- | --- | --- | --- | --- | --- | --- | --- |
| 2×1×1 | 2 | 672 | 23.64 | 1.375 | 4.392 | 4.645 | 4.559 | 4.532 |
| 3×2×2 | 8 | 672 | 23.72 | 1.375 | 4.379 | 4.629 | 4.496 | 4.501 |

A run is complete up to its top band's lowest level, measured from the valence top. VASP rounds the number of bands up to suit its processors, so two meshes can have unlike numbers. The finer mesh is the one used from here on. As a check, the static limit was also summed directly from the dipoles at the mesh's points, as ε = 1 + (8π e²/V) Σ w r²/ΔE, where r² is the squared dipole as a mean over x, y and z, with e² = 14.400 eV Å, V = 1480.30 Å³ and w each point's weight with its spins. That gives 4.501, against 4.502 from VASP. Up to 21 eV, where both runs are complete, this sum is 4.474 on the coarser mesh and 4.443 on the finer. The table shows how this sum and the oscillator strengths build up with the transitions' energy.

| Up to (eV) | ε₁(0) so far | Electrons' worth of strength |
| --- | --- | --- |
| 2 | 1.125 | 0.45 |
| 3 | 1.648 | 4.01 |
| 4 | 2.092 | 9.60 |
| 5 | 2.290 | 13.90 |
| 6 | 2.578 | 23.37 |
| 7 | 2.811 | 33.93 |
| 8 | 3.066 | 49.41 |
| 9 | 3.346 | 71.01 |
| 10 | 3.529 | 88.64 |
| 12 | 3.880 | 134.42 |
| 14 | 4.142 | 181.32 |
| 16 | 4.284 | 215.41 |
| 18 | 4.373 | 242.67 |
| 20 | 4.426 | 262.92 |
| 22 | 4.456 | 277.12 |
| 24 | 4.474 | 287.20 |
| 26 | 4.481 | 292.32 |
| 28 | 4.487 | 296.86 |
| 30 | 4.489 | 297.98 |
| all | 4.501 | 323.79 |

A complete set of bands would give about the cell's 520 electrons, so 196 are missing, all in transitions above 23.72 eV. One electron's strength at the energy ΔE adds (4π e² ħ²/mV)/ΔE² = 0.93 eV²/ΔE² to the static permittivity. So the permittivity here is too low, by at most 196 × 0.93/23.72² = 0.32, and by less as far as those transitions lie higher.

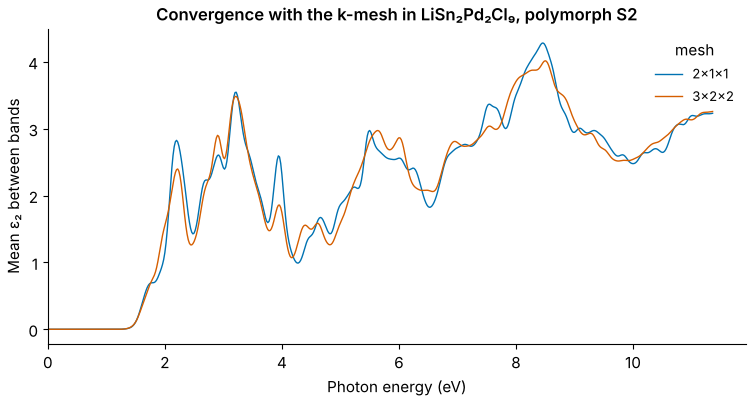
The mean ε₂ of transitions between bands on each k-mesh, as calculated, with no shift and no further smoothing.

#### The gap

The band edges were sought on the finer mesh and in a further run at the held density, at Γ and at the band edges' own points. These are VASP's levels in eV round the gap, where the edges and the least direct gap lie.

```
 k-point     1 :       0.0000    0.0000    0.0000
  band No.  band energies     occupation
    259       1.2198      2.00000
    260       1.3064      2.00000
    261       2.6818      0.00000
    262       2.8006      0.00000
```

So r²SCAN+rVV10 has the valence top at Γ and the conduction bottom at Γ, and its gap is 2.6818 − 1.3064 = 1.375 eV. The least direct gap is 1.375 eV, at Γ.

A semilocal functional tends to make gaps too narrow, so the levels were calculated again in the hybrid HSE06. A gap needs fewer k-points than a spectrum does. It was run at 500 eV on a 2×2×1 mesh, with the band edges' own points added at no weight where the mesh lacks them. r²SCAN was run first with the same settings and no rVV10, to give the starting orbitals and a gap to compare with.

```
 k-point     1 :       0.0000    0.0000    0.0000
  band No.  band energies     occupation
    259       1.2311      2.00000
    260       1.3192      2.00000
    261       2.6951      0.00000
    262       2.8151      0.00000
```

Its gap is 2.6951 − 1.3192 = 1.376 eV, and its least direct gap among these few points 1.376 eV. The hybrid then took these settings and cycles.

```
ENCUT = 500
NBANDS = 272
GGA = PE
LHFCALC = True
HFSCREEN = 0.20787
PRECFOCK = Fast
```

```
       N       E                     dE             d eps       ncg     rms          rms(c)
DAV:   1    -0.226127533633E+03   -0.22613E+03   -0.93347E+00  3744   0.139E+01    0.485E+00
DAV:   2    -0.226320626258E+03   -0.19309E+00   -0.13617E+00  4352   0.672E+00    0.385E+00
DAV:   3    -0.226345824714E+03   -0.25198E-01   -0.16774E-01  3552   0.171E+00    0.355E+00
DAV:   4    -0.226349884892E+03   -0.40602E-02   -0.42476E-02  3152   0.130E+00    0.257E+00
DAV:   5    -0.226350254594E+03   -0.36970E-03   -0.99350E-03  1776   0.651E-01    0.198E+00
DAV:   6    -0.226350168360E+03    0.86234E-04   -0.44958E-03  1472   0.723E-01    0.150E+00
DAV:   7    -0.226350167351E+03    0.10090E-05   -0.29588E-03  1456   0.526E-01
   1 F= -.22635017E+03 E0= -.22635017E+03  d E =-.513824E-75
```

These are its levels at every point that was run.

```
 k-point     1 :       0.0000    0.0000    0.0000
  band No.  band energies     occupation
    259       0.5051      2.00000
    260       0.6002      2.00000
    261       3.0485      0.00000
    262       3.1596      0.00000
 k-point     2 :       0.5000    0.0000    0.0000
  band No.  band energies     occupation
    259       0.4842      2.00000
    260       0.5881      2.00000
    261       3.0273      0.00000
    262       3.0748      0.00000
 k-point     3 :       0.0000    0.5000    0.0000
  band No.  band energies     occupation
    259       0.5007      2.00000
    260       0.5970      2.00000
    261       3.1456      0.00000
    262       3.1573      0.00000
 k-point     4 :       0.5000    0.5000    0.0000
  band No.  band energies     occupation
    259       0.4829      2.00000
    260       0.5875      2.00000
    261       3.1060      0.00000
    262       3.1617      0.00000
```

The valence top lies at Γ and the conduction bottom at (0.5, 0, 0), so the gap is 3.0273 − 0.6002 = 2.427 eV. Among these points the least direct gap is 2.439 eV, at (0.5, 0, 0). At the same settings the hybrid thus changes the gap by +1.051 eV. Those settings, with no rVV10, a lower cutoff and fewer points, take the gap from r²SCAN+rVV10's 1.375 to 1.376 eV, which no error bar here covers. Against the gap of the spectrum's own bands, HSE06's lies 2.4271 − 1.3754 = 1.0517 eV higher. Moving all their empty levels up by that puts their least direct gap at 1.375 + 1.052 = 2.43 eV.

For an error bar both were run again on a 1×1×1 mesh. First r²SCAN, then HSE06:

```
 k-point     1 :       0.0000    0.0000    0.0000
  band No.  band energies     occupation
    259       1.2273      2.00000
    260       1.3151      2.00000
    261       2.6946      0.00000
    262       2.8143      0.00000
```

```
 k-point     1 :       0.0000    0.0000    0.0000
  band No.  band energies     occupation
    259       0.4998      2.00000
    260       0.5945      2.00000
    261       3.0517      0.00000
    262       3.1629      0.00000
```

Here the gaps are 2.6946 − 1.3151 = 1.379 eV and 3.0517 − 0.5945 = 2.457 eV, so the hybrid's change is +1.078 eV. HSE06's gaps on the two meshes differ by |2.4271 − 2.4572| = 0.0301 eV.

Heavy atoms' orbitals make up part of the band edges, so r²SCAN was also run with spinors and spin–orbit coupling, self-consistently on a 2×1×1 mesh with the band edges' own points added. These are the edges without the coupling, and then with it, where each level holds one electron.

```
 k-point     1 :       0.0000    0.0000    0.0000
  band No.  band energies     occupation
    259       1.2301      2.00000
    260       1.3183      2.00000
    261       2.6950      0.00000
    262       2.8149      0.00000
```

```
 k-point     1 :       0.0000    0.0000    0.0000
  band No.  band energies     occupation
    517       1.2455      1.00000
    518       1.2455      1.00000
    519       1.3336      1.00000
    520       1.3336      1.00000
    521       2.6982      0.00000
    522       2.6982      0.00000
    523       2.8171      0.00000
    524       2.8171      0.00000
```

The gap goes from 2.6950 − 1.3183 = 1.377 eV to 2.6982 − 1.3336 = 1.365 eV, a change of -0.012 eV. Added to HSE06's gap, that gives 2.42 eV. The spectrum below leaves the coupling out.

#### Which transitions are allowed

A transition's oscillator strength along an axis is f = ΔE |r|² / (ħ²/2m), with r the dipole between its two states, read from VASP's file WAVEDER. It is added up over degenerate levels, for one spin. ħ²/2m is 3.810 eV Å². Here and below, physical constants are CODATA's. V1 is the highest filled band and C1 the lowest empty one. Here a transition counts as allowed if f reaches 0.05 along some axis, as forbidden if it stays under 0.001, and as weak in between. These are the lowest at the points of the further run, among those from at most the 11 highest filled bands to at most the 7 lowest empty ones, with r²SCAN+rVV10's own energies.

At Γ:

| ΔE (eV) | From | To | r² along x, y, z (Å²) | f along x | f along y | f along z | Kind |
| --- | --- | --- | --- | --- | --- | --- | --- |
| 1.375 | V1 (Pd d 82% and Cl p 11%) | C1 (Pd d 53%, Cl p 27% and Sn s 15%) | 0.0010, 0.0011, 0.0007 | 0.0004 | 0.0004 | 0.0003 | forbidden |
| 1.462 | V2 (Pd d 83% and Cl p 10%) | C1 (Pd d 53%, Cl p 27% and Sn s 15%) | 0.0003, 0.0004, 0.0002 | 0.0001 | 0.0002 | 0.0001 | forbidden |
| 1.494 | V1 (Pd d 82% and Cl p 11%) | C2 (Pd d 57%, Cl p 27% and Sn s 12%) | 0.0188, 0.0008, 0.0079 | 0.0074 | 0.0003 | 0.0031 | weak |
| 1.563 | V1 (Pd d 82% and Cl p 11%) | C3 (Pd d 48%, Cl p 31% and Sn s 18%) | 0.0038, 0.0001, 0.0007 | 0.0016 | 0.0001 | 0.0003 | weak |
| 1.581 | V2 (Pd d 83% and Cl p 10%) | C2 (Pd d 57%, Cl p 27% and Sn s 12%) | 0.0606, 0.0354, 0.0197 | 0.0251 | 0.0147 | 0.0082 | weak |
| 1.598 | V1 (Pd d 82% and Cl p 11%) | C4 (Pd d 52%, Cl p 30% and Sn s 14%) | 0.0008, 0.0102, 0.0022 | 0.0003 | 0.0043 | 0.0009 | weak |
| 1.640 | V1 (Pd d 82% and Cl p 11%) | C5 (Pd d 52%, Cl p 30% and Sn s 14%) | 0.0063, 0.0940, 0.0463 | 0.0027 | 0.0405 | 0.0199 | weak |
| 1.649 | V2 (Pd d 83% and Cl p 10%) | C3 (Pd d 48%, Cl p 31% and Sn s 18%) | 0.0367, 0.0000, 0.0188 | 0.0159 | 0.0000 | 0.0081 | weak |
| 1.675 | V1 (Pd d 82% and Cl p 11%) | C6 (Pd d 49%, Cl p 30% and Sn s 17%) | 0.0038, 0.0046, 0.0000 | 0.0017 | 0.0020 | 0.0000 | weak |
| 1.684 | V2 (Pd d 83% and Cl p 10%) | C4 (Pd d 52%, Cl p 30% and Sn s 14%) | 0.0185, 0.0312, 0.0074 | 0.0082 | 0.0138 | 0.0033 | weak |
| 1.727 | V2 (Pd d 83% and Cl p 10%) | C5 (Pd d 52%, Cl p 30% and Sn s 14%) | 0.0039, 0.0461, 0.0266 | 0.0018 | 0.0209 | 0.0121 | weak |
| 1.728 | V1 (Pd d 82% and Cl p 11%) | C7 (Pd d 48%, Cl p 30% and Sn s 17%) | 0.0747, 0.0170, 0.0000 | 0.0339 | 0.0077 | 0.0000 | weak |

The lowest transition, at Γ, goes from Pd d 82% and Cl p 11% to Pd d 53%, Cl p 27% and Sn s 15%. It is forbidden. The lowest allowed one at the points listed lies 0.529 eV higher, at Γ.

#### The spectrum

These are rows of VASP's imaginary part, every 0.1 eV and then every 0.5, on the 3×2×2 mesh, from just under the gap, before any shift.

```
  frequency dependent IMAGINARY DIELECTRIC FUNCTION (independent particle, no local field effects) density-density
     E(ev)      X         Y         Z
    1.100000    0.000001    0.000000    0.000000
    1.200000    0.000154    0.000072    0.000049
    1.300000    0.005041    0.002252    0.001464
    1.400000    0.036956    0.021030    0.016866
    1.500000    0.113416    0.117000    0.099318
    1.600000    0.237572    0.418600    0.289423
    1.700000    0.468612    0.744056    0.479104
    1.800000    0.751736    0.887708    0.656407
    1.900000    1.304447    1.066515    0.939426
    2.000000    1.916992    1.358778    1.361665
    2.100000    2.290431    1.893470    1.745899
    2.200000    2.687613    2.215276    2.337511
    2.300000    2.024984    1.722107    2.284138
    2.400000    0.959611    1.328127    1.688117
    2.500000    0.640294    1.186533    2.105171
    2.600000    1.013739    1.481863    2.570839
    2.700000    1.629756    2.352950    2.431462
    2.800000    2.099190    2.955720    2.169259
    2.900000    2.738990    3.129557    2.839984
    3.000000    2.591997    3.098136    2.069563
    3.100000    3.223256    4.447050    1.318988
    3.200000    3.604525    5.731311    1.124367
    3.300000    3.349340    5.394134    1.111294
    3.400000    2.956120    4.119942    1.153811
    3.500000    2.732889    3.090961    1.140211
    3.600000    2.624717    2.346188    1.103405
    3.700000    2.156179    1.785103    0.999584
    3.800000    1.619944    1.432898    1.390605
    3.900000    1.471452    1.248807    2.514767
    4.000000    1.339638    1.218034    2.710982
    4.100000    1.001578    1.031402    1.604933
    4.200000    0.904875    0.924227    1.452835
    4.300000    1.037871    1.022788    2.083663
    4.400000    1.306610    1.275592    2.055100
    4.500000    1.554098    1.528733    1.420334
    4.600000    1.796307    1.730400    1.217223
    4.700000    1.603942    1.577884    1.133061
    4.800000    1.268225    1.330539    1.212417
    4.900000    1.256846    1.343205    1.484080
    5.000000    1.483523    1.537473    1.738237
    5.100000    1.545815    1.885093    2.005490
    5.200000    1.549462    2.289276    2.532374
    5.300000    1.802306    2.353945    2.815986
    5.400000    2.227639    2.311711    3.106270
    5.500000    2.900167    2.358410    3.162527
    5.600000    3.190173    2.583953    3.100456
    5.700000    2.923837    2.610846    3.217380
    5.800000    2.501956    2.437923    3.141814
    5.900000    2.155588    2.683533    3.349802
    6.000000    1.875567    3.174576    3.564265
    6.100000    1.626748    2.934697    3.321491
    6.200000    1.481612    2.167008    3.086504
    6.300000    1.400735    1.910339    2.977008
    6.400000    1.426896    2.172784    2.611004
    6.500000    1.573828    2.209791    2.490254
    6.600000    1.664593    2.087960    2.440302
    6.700000    1.845326    2.113015    2.800127
    6.800000    2.099705    2.186005    3.409483
    6.900000    2.276958    2.347358    3.693213
    7.000000    2.330626    2.399750    3.645320
    7.100000    2.357542    2.486120    3.396686
    7.200000    2.572399    2.528392    3.146970
    7.300000    2.652755    2.493333    3.244540
    7.400000    2.681047    2.565019    3.395290
    7.500000    2.794978    2.744054    3.511391
    7.600000    2.932062    2.738331    3.355374
    7.700000    3.072847    2.718229    3.241495
    7.800000    3.304070    2.884074    3.490512
    7.900000    3.608148    3.075040    3.907774
    8.000000    3.732982    3.162554    4.224914
    8.100000    3.740002    3.247498    4.378873
    8.200000    3.752486    3.445739    4.342415
    8.300000    3.815399    3.713162    4.061232
    8.400000    3.827498    3.933912    3.968475
    8.500000    3.986753    4.052610    3.982953
    8.600000    3.823955    4.022908    3.659642
    8.700000    3.630605    3.877441    3.233939
    8.800000    3.471001    3.889384    3.136831
    8.900000    3.222688    3.814496    3.013901
    9.000000    3.023963    3.558579    2.757846
    9.100000    2.995892    3.385304    2.478080
    9.200000    3.114868    3.328396    2.302222
    9.300000    3.062041    3.278264    2.418805
    9.400000    2.731753    3.107883    2.485201
    9.500000    2.573381    3.058769    2.440244
    9.600000    2.517153    2.919535    2.365492
    9.700000    2.420344    2.772243    2.400562
    9.800000    2.309536    2.659994    2.594150
    9.900000    2.279628    2.515029    2.763187
   10.000000    2.315496    2.512125    2.798267
   10.100000    2.321582    2.629143    2.827156
   10.200000    2.415372    2.638609    2.948750
   10.300000    2.481224    2.640995    3.122976
   10.400000    2.501225    2.739962    3.128440
   10.500000    2.474990    2.876450    3.168319
   10.600000    2.496795    2.997969    3.227758
   10.700000    2.555143    3.143317    3.333364
   10.800000    2.640420    3.283522    3.370606
   10.900000    2.699939    3.332600    3.392264
   11.000000    2.805543    3.260790    3.305317
   11.100000    3.007637    3.192814    3.357895
   11.200000    3.072819    3.153992    3.495704
   11.300000    3.100885    3.160853    3.487256
   11.500000    3.390157    3.165574    3.293664
   12.000000    3.256676    3.168804    3.071599
   12.500000    3.098785    3.134042    2.762430
   13.000000    2.689072    2.692513    2.572464
   13.500000    2.543122    2.329785    2.168221
   14.000000    2.225155    2.181201    1.884992
   14.500000    1.850668    1.920249    1.718930
   15.000000    1.716167    1.677284    1.510212
   15.500000    1.562194    1.493012    1.442894
   16.000000    1.360990    1.304918    1.362147
   16.500000    1.307498    1.267929    1.280334
   17.000000    1.213057    1.121667    1.233559
   17.500000    1.114687    1.031849    1.058053
   18.000000    1.014015    0.920439    0.975155
   18.500000    0.913104    0.872948    0.841951
   19.000000    0.826567    0.773915    0.728957
   19.500000    0.740158    0.675182    0.642354
   20.000000    0.658956    0.603609    0.571018
   20.500000    0.574091    0.536884    0.505896
   21.000000    0.511698    0.468943    0.485947
   21.500000    0.472295    0.443468    0.431096
   22.000000    0.432624    0.383651    0.388350
   22.500000    0.375975    0.351899    0.340621
   23.000000    0.330753    0.316118    0.309232
   23.500000    0.288536    0.287853    0.278350
```

Every transition under 30 eV was moved up by the 1.052 eV that brings the gap to HSE06's, with its dipole kept, and ε₁ was found again. That takes the mean static permittivity from 4.50 to 3.93, with principal values from 3.49 to 4.35.

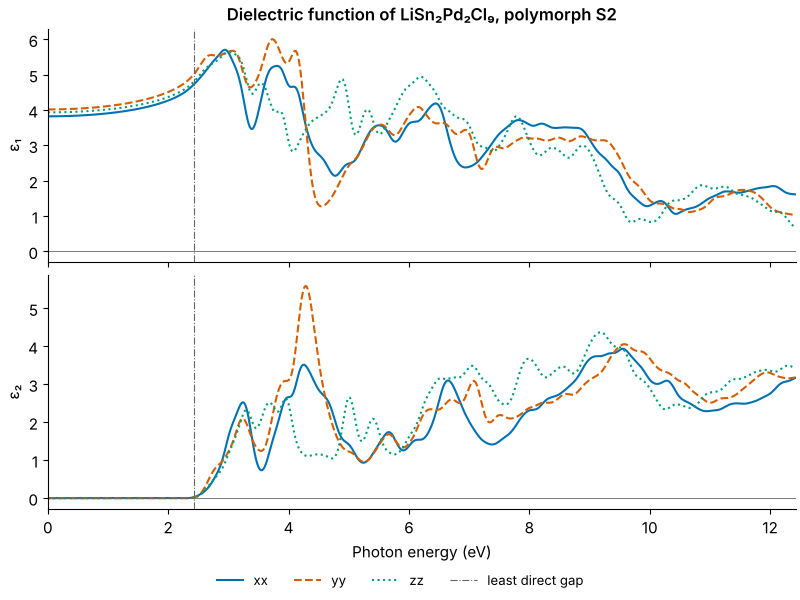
The real (top) and imaginary (bottom) diagonal parts of the dielectric tensor from independent transitions in r²SCAN+rVV10, moved up by 1.05 eV to HSE06's gap, smoothed by 0.05 eV.

The table gives the tensor that results, in the axes above, each value as a mean over 0.02 eV. The complex index is n + ik = √ε, the absorption coefficient is α = 4πk/λ, and the reflectance face on is |(√ε − 1)/(√ε + 1)|². In the table n, k and α are those of the mean of the tensor's diagonal, and R is the mean over its three principal polarisations.

| Energy (eV) | ε₁ xx | ε₁ yy | ε₁ zz | ε₁ xy | ε₁ xz | ε₁ yz | ε₂ xx | ε₂ yy | ε₂ zz | ε₂ xy | ε₂ xz | ε₂ yz | n | k | α (1/µm) | R (%) |
| --- | --- | --- | --- | --- | --- | --- | --- | --- | --- | --- | --- | --- | --- | --- | --- | --- |
| 0.0 | 3.82 | 4.02 | 3.94 | -0.40 | 0.03 | 0.12 | 0.00 | 0.00 | 0.00 | 0.00 | 0.00 | 0.00 | 1.982 | 0.000 | 0.00 | 10.8 |
| 0.5 | 3.85 | 4.04 | 3.96 | -0.40 | 0.03 | 0.13 | 0.00 | 0.00 | 0.00 | 0.00 | 0.00 | 0.00 | 1.987 | 0.000 | 0.00 | 10.9 |
| 1.0 | 3.91 | 4.11 | 4.02 | -0.43 | 0.03 | 0.13 | 0.00 | 0.00 | 0.00 | 0.00 | 0.00 | 0.00 | 2.004 | 0.000 | 0.00 | 11.1 |
| 1.5 | 4.04 | 4.25 | 4.14 | -0.49 | 0.03 | 0.15 | 0.00 | 0.00 | 0.00 | 0.00 | 0.00 | 0.00 | 2.036 | 0.000 | 0.00 | 11.6 |
| 1.6 | 4.07 | 4.29 | 4.18 | -0.51 | 0.03 | 0.16 | 0.00 | 0.00 | 0.00 | 0.00 | 0.00 | 0.00 | 2.045 | 0.000 | 0.00 | 11.7 |
| 1.7 | 4.11 | 4.34 | 4.22 | -0.53 | 0.03 | 0.16 | 0.00 | 0.00 | 0.00 | 0.00 | 0.00 | 0.00 | 2.055 | 0.000 | 0.00 | 11.9 |
| 1.8 | 4.16 | 4.39 | 4.26 | -0.55 | 0.03 | 0.17 | 0.00 | 0.00 | 0.00 | 0.00 | 0.00 | 0.00 | 2.066 | 0.000 | 0.00 | 12.0 |
| 1.9 | 4.21 | 4.44 | 4.31 | -0.58 | 0.03 | 0.18 | 0.00 | 0.00 | 0.00 | 0.00 | 0.00 | 0.00 | 2.079 | 0.000 | 0.00 | 12.2 |
| 2.0 | 4.27 | 4.51 | 4.37 | -0.61 | 0.03 | 0.19 | 0.00 | 0.00 | 0.00 | 0.00 | 0.00 | 0.00 | 2.094 | 0.000 | 0.00 | 12.4 |
| 2.1 | 4.34 | 4.59 | 4.44 | -0.64 | 0.03 | 0.20 | 0.00 | 0.00 | 0.00 | 0.00 | 0.00 | 0.00 | 2.111 | 0.000 | 0.00 | 12.7 |
| 2.2 | 4.43 | 4.68 | 4.52 | -0.69 | 0.03 | 0.21 | 0.00 | 0.00 | 0.00 | 0.00 | 0.00 | 0.00 | 2.131 | 0.000 | 0.00 | 13.0 |
| 2.3 | 4.54 | 4.80 | 4.62 | -0.75 | 0.03 | 0.23 | 0.00 | 0.00 | 0.00 | 0.00 | 0.00 | 0.00 | 2.157 | 0.000 | 0.00 | 13.3 |
| 2.4 | 4.68 | 4.95 | 4.75 | -0.83 | 0.03 | 0.26 | 0.00 | 0.00 | 0.00 | 0.00 | 0.00 | 0.00 | 2.190 | 0.000 | 0.00 | 13.8 |
| 2.5 | 4.86 | 5.18 | 4.94 | -0.94 | 0.03 | 0.30 | 0.07 | 0.05 | 0.04 | -0.05 | -0.02 | 0.02 | 2.234 | 0.012 | 0.30 | 14.4 |
| 2.6 | 5.06 | 5.46 | 5.16 | -1.06 | 0.04 | 0.34 | 0.17 | 0.24 | 0.18 | -0.14 | -0.02 | 0.06 | 2.286 | 0.043 | 1.13 | 15.2 |
| 2.7 | 5.28 | 5.58 | 5.28 | -1.13 | 0.04 | 0.34 | 0.33 | 0.59 | 0.39 | -0.28 | -0.04 | 0.12 | 2.322 | 0.094 | 2.58 | 15.7 |
| 2.8 | 5.47 | 5.53 | 5.39 | -1.15 | 0.08 | 0.36 | 0.62 | 0.84 | 0.57 | -0.41 | -0.09 | 0.15 | 2.342 | 0.144 | 4.09 | 16.1 |
| 2.9 | 5.71 | 5.57 | 5.54 | -1.26 | 0.19 | 0.41 | 0.95 | 0.95 | 0.77 | -0.46 | -0.05 | 0.31 | 2.375 | 0.187 | 5.49 | 16.6 |
| 3.0 | 5.67 | 5.66 | 5.67 | -1.41 | 0.20 | 0.14 | 1.67 | 1.22 | 1.16 | -0.77 | 0.07 | 0.54 | 2.397 | 0.282 | 8.56 | 17.2 |
| 3.1 | 5.28 | 5.72 | 5.59 | -1.38 | 0.08 | -0.25 | 2.07 | 1.56 | 1.54 | -1.22 | 0.10 | 0.26 | 2.379 | 0.362 | 11.38 | 17.4 |
| 3.2 | 4.83 | 5.38 | 5.50 | -0.86 | 0.17 | -0.16 | 2.52 | 2.14 | 1.99 | -1.72 | -0.03 | -0.21 | 2.337 | 0.474 | 15.38 | 17.8 |
| 3.3 | 3.80 | 4.68 | 4.86 | -0.10 | 0.24 | 0.31 | 2.51 | 2.02 | 2.47 | -1.46 | 0.18 | -0.42 | 2.177 | 0.536 | 17.92 | 16.5 |
| 3.4 | 3.33 | 4.63 | 4.32 | 0.02 | 0.09 | 0.67 | 1.45 | 1.49 | 1.94 | -0.82 | 0.13 | -0.15 | 2.061 | 0.395 | 13.60 | 13.6 |
| 3.5 | 3.94 | 4.95 | 4.78 | -0.26 | 0.25 | 0.81 | 0.73 | 1.25 | 1.81 | -0.46 | 0.07 | 0.10 | 2.155 | 0.293 | 10.39 | 14.1 |
| 3.6 | 4.76 | 5.51 | 4.73 | -0.71 | 0.45 | 0.84 | 0.73 | 1.24 | 2.38 | -0.26 | 0.32 | 0.53 | 2.259 | 0.321 | 11.70 | 15.6 |
| 3.7 | 5.22 | 6.07 | 4.15 | -1.33 | 0.26 | 0.43 | 1.34 | 1.87 | 2.60 | -0.53 | 0.76 | 0.83 | 2.307 | 0.420 | 15.75 | 17.0 |
| 3.8 | 5.26 | 5.92 | 3.87 | -1.53 | -0.12 | 0.08 | 1.83 | 2.72 | 2.18 | -1.23 | 0.80 | 0.57 | 2.292 | 0.490 | 18.86 | 17.2 |
| 3.9 | 5.18 | 5.45 | 4.06 | -1.25 | -0.40 | 0.21 | 2.49 | 3.11 | 2.53 | -1.78 | 1.07 | 0.25 | 2.291 | 0.592 | 23.38 | 18.1 |
| 4.0 | 4.59 | 5.24 | 2.99 | -0.93 | -1.46 | 0.64 | 2.68 | 3.03 | 2.64 | -1.85 | 0.80 | 0.32 | 2.165 | 0.643 | 26.08 | 18.0 |
| 4.1 | 4.76 | 5.84 | 2.78 | -1.22 | -1.57 | 0.80 | 2.77 | 3.56 | 1.57 | -2.20 | -0.46 | 0.85 | 2.195 | 0.600 | 24.93 | 15.9 |
| 4.2 | 4.27 | 5.24 | 3.20 | -0.67 | -0.79 | 0.41 | 3.55 | 5.22 | 1.21 | -3.28 | -1.03 | 1.35 | 2.194 | 0.758 | 32.28 | 17.4 |
| 4.3 | 3.42 | 3.30 | 3.51 | 0.62 | -0.24 | -0.13 | 3.48 | 5.77 | 1.09 | -3.46 | -0.89 | 1.37 | 2.032 | 0.848 | 36.94 | 18.7 |
| 4.4 | 2.94 | 1.71 | 3.72 | 1.57 | -0.14 | -0.45 | 3.16 | 4.82 | 1.14 | -2.84 | -0.77 | 1.16 | 1.859 | 0.818 | 36.46 | 19.2 |
| 4.5 | 2.74 | 1.26 | 3.81 | 1.83 | 0.06 | -0.63 | 2.83 | 3.57 | 1.15 | -2.10 | -0.92 | 1.02 | 1.764 | 0.714 | 32.55 | 18.6 |
| 4.6 | 2.57 | 1.29 | 3.91 | 1.88 | 0.47 | -0.85 | 2.69 | 2.70 | 1.14 | -1.68 | -0.87 | 0.78 | 1.729 | 0.629 | 29.34 | 18.2 |
| 4.7 | 2.22 | 1.48 | 4.08 | 2.03 | 0.81 | -0.87 | 2.44 | 2.06 | 1.04 | -1.33 | -0.60 | 0.45 | 1.700 | 0.544 | 25.90 | 18.2 |
| 4.8 | 2.10 | 1.78 | 4.60 | 2.06 | 1.01 | -0.73 | 1.86 | 1.59 | 1.08 | -0.81 | -0.18 | 0.24 | 1.737 | 0.435 | 21.18 | 17.7 |
| 4.9 | 2.38 | 2.13 | 5.05 | 1.82 | 0.95 | -0.57 | 1.51 | 1.31 | 1.90 | -0.42 | 0.38 | 0.19 | 1.836 | 0.429 | 21.30 | 15.4 |
| 5.0 | 2.50 | 2.45 | 4.15 | 1.54 | 0.41 | -0.49 | 1.44 | 1.23 | 2.90 | -0.27 | 0.80 | 0.26 | 1.816 | 0.511 | 25.90 | 13.2 |
| 5.1 | 2.53 | 2.58 | 3.12 | 1.40 | -0.11 | -0.57 | 1.17 | 1.15 | 2.12 | -0.28 | 0.50 | 0.31 | 1.712 | 0.432 | 22.34 | 10.9 |
| 5.2 | 2.87 | 2.83 | 3.61 | 1.40 | -0.02 | -0.65 | 0.92 | 0.96 | 1.37 | -0.24 | 0.22 | 0.23 | 1.787 | 0.303 | 15.98 | 9.9 |
| 5.3 | 3.25 | 3.20 | 4.14 | 1.44 | 0.06 | -0.67 | 0.95 | 0.95 | 1.73 | -0.12 | 0.35 | 0.16 | 1.905 | 0.317 | 17.05 | 11.1 |
| 5.4 | 3.52 | 3.49 | 3.73 | 1.42 | -0.21 | -0.70 | 1.16 | 1.14 | 2.22 | 0.09 | 0.46 | 0.06 | 1.932 | 0.390 | 21.35 | 11.8 |
| 5.5 | 3.58 | 3.60 | 3.22 | 1.26 | -0.44 | -0.68 | 1.43 | 1.40 | 1.75 | 0.32 | 0.15 | -0.04 | 1.905 | 0.401 | 22.34 | 11.3 |
| 5.6 | 3.53 | 3.57 | 3.50 | 1.03 | -0.28 | -0.65 | 1.68 | 1.64 | 1.27 | 0.43 | -0.09 | -0.14 | 1.922 | 0.398 | 22.60 | 11.4 |
| 5.7 | 3.19 | 3.32 | 3.81 | 0.73 | -0.13 | -0.55 | 1.77 | 1.71 | 1.18 | 0.40 | -0.04 | -0.19 | 1.899 | 0.409 | 23.62 | 11.3 |
| 5.8 | 3.07 | 3.28 | 4.17 | 0.65 | -0.19 | -0.52 | 1.42 | 1.44 | 1.14 | 0.18 | 0.00 | -0.17 | 1.905 | 0.350 | 20.55 | 10.9 |
| 5.9 | 3.36 | 3.56 | 4.52 | 0.70 | -0.23 | -0.57 | 1.21 | 1.30 | 1.32 | 0.10 | -0.09 | -0.21 | 1.979 | 0.322 | 19.29 | 11.7 |
| 6.0 | 3.66 | 3.86 | 4.69 | 0.77 | -0.19 | -0.55 | 1.37 | 1.43 | 1.63 | 0.07 | -0.19 | -0.33 | 2.049 | 0.360 | 21.91 | 12.9 |
| 6.1 | 3.66 | 4.07 | 4.83 | 0.85 | -0.09 | -0.49 | 1.55 | 1.68 | 1.83 | 0.19 | -0.19 | -0.40 | 2.086 | 0.404 | 25.00 | 13.7 |
| 6.2 | 3.72 | 4.09 | 5.00 | 0.75 | -0.12 | -0.43 | 1.52 | 2.11 | 2.26 | 0.27 | -0.18 | -0.48 | 2.118 | 0.463 | 29.12 | 14.5 |
| 6.3 | 3.99 | 3.83 | 4.81 | 0.73 | -0.12 | -0.34 | 1.64 | 2.34 | 2.70 | 0.19 | -0.28 | -0.56 | 2.118 | 0.526 | 33.56 | 15.1 |
| 6.4 | 4.18 | 3.64 | 4.63 | 0.91 | -0.05 | -0.23 | 1.98 | 2.35 | 2.94 | 0.28 | -0.35 | -0.60 | 2.116 | 0.573 | 37.17 | 15.6 |
| 6.5 | 4.20 | 3.62 | 4.30 | 0.88 | 0.07 | -0.09 | 2.57 | 2.31 | 3.20 | 0.59 | -0.46 | -0.64 | 2.109 | 0.638 | 42.02 | 16.1 |
| 6.6 | 3.66 | 3.65 | 4.02 | 0.57 | 0.33 | 0.09 | 3.11 | 2.47 | 3.11 | 0.80 | -0.44 | -0.66 | 2.066 | 0.701 | 46.92 | 16.4 |
| 6.7 | 2.94 | 3.45 | 3.94 | 0.20 | 0.49 | 0.41 | 3.08 | 2.64 | 3.19 | 0.70 | -0.20 | -0.51 | 2.000 | 0.742 | 50.42 | 16.5 |
| 6.8 | 2.51 | 3.28 | 3.76 | 0.08 | 0.43 | 0.42 | 2.73 | 2.51 | 3.16 | 0.38 | 0.02 | -0.01 | 1.927 | 0.726 | 50.07 | 15.4 |
| 6.9 | 2.37 | 3.44 | 3.78 | 0.24 | 0.31 | -0.03 | 2.33 | 2.50 | 3.23 | 0.20 | 0.14 | 0.15 | 1.919 | 0.700 | 48.93 | 14.8 |
| 7.0 | 2.39 | 3.44 | 3.60 | 0.34 | 0.15 | -0.32 | 2.01 | 2.93 | 3.46 | 0.27 | 0.17 | -0.17 | 1.917 | 0.730 | 51.78 | 15.0 |
| 7.1 | 2.47 | 2.75 | 3.14 | 0.27 | 0.02 | -0.11 | 1.76 | 3.19 | 3.50 | 0.31 | 0.09 | -0.54 | 1.837 | 0.766 | 55.13 | 14.7 |
| 7.2 | 2.64 | 2.23 | 2.95 | 0.28 | -0.02 | 0.19 | 1.54 | 2.55 | 3.14 | 0.19 | -0.05 | -0.46 | 1.755 | 0.687 | 50.15 | 12.9 |
| 7.3 | 2.86 | 2.55 | 2.94 | 0.41 | 0.04 | 0.29 | 1.44 | 1.95 | 3.07 | 0.23 | -0.20 | -0.37 | 1.776 | 0.606 | 44.87 | 12.1 |
| 7.4 | 3.11 | 2.98 | 2.78 | 0.40 | 0.24 | 0.42 | 1.40 | 2.05 | 2.81 | 0.35 | -0.26 | -0.22 | 1.813 | 0.575 | 43.15 | 12.4 |
| 7.5 | 3.34 | 2.94 | 2.99 | 0.30 | 0.36 | 0.34 | 1.49 | 2.22 | 2.52 | 0.40 | -0.15 | -0.01 | 1.846 | 0.563 | 42.79 | 12.5 |
| 7.6 | 3.47 | 2.91 | 3.26 | 0.23 | 0.40 | 0.21 | 1.62 | 2.13 | 2.45 | 0.37 | -0.07 | -0.03 | 1.876 | 0.551 | 42.41 | 12.6 |
| 7.7 | 3.63 | 3.05 | 3.68 | 0.22 | 0.47 | 0.31 | 1.73 | 2.08 | 2.55 | 0.30 | -0.01 | -0.09 | 1.937 | 0.548 | 42.77 | 13.3 |
| 7.8 | 3.74 | 3.15 | 3.89 | 0.27 | 0.59 | 0.45 | 1.97 | 2.15 | 3.11 | 0.28 | 0.13 | 0.08 | 1.990 | 0.606 | 47.88 | 14.4 |
| 7.9 | 3.69 | 3.24 | 3.57 | 0.34 | 0.58 | 0.36 | 2.20 | 2.26 | 3.60 | 0.36 | 0.45 | 0.38 | 1.990 | 0.675 | 54.08 | 15.1 |
| 8.0 | 3.58 | 3.20 | 3.11 | 0.25 | 0.23 | 0.04 | 2.33 | 2.39 | 3.70 | 0.48 | 0.70 | 0.50 | 1.953 | 0.719 | 58.31 | 15.4 |
| 8.1 | 3.55 | 3.20 | 2.77 | 0.16 | -0.12 | -0.23 | 2.32 | 2.42 | 3.54 | 0.46 | 0.51 | 0.35 | 1.920 | 0.718 | 58.98 | 15.4 |
| 8.2 | 3.65 | 3.17 | 2.69 | 0.11 | -0.12 | -0.29 | 2.45 | 2.52 | 3.24 | 0.47 | 0.28 | 0.17 | 1.918 | 0.714 | 59.31 | 15.3 |
| 8.3 | 3.56 | 3.12 | 2.90 | 0.01 | -0.07 | -0.32 | 2.63 | 2.51 | 3.16 | 0.47 | 0.22 | 0.05 | 1.926 | 0.718 | 60.38 | 15.3 |
| 8.4 | 3.49 | 3.19 | 2.95 | -0.10 | -0.09 | -0.33 | 2.67 | 2.53 | 3.33 | 0.37 | 0.21 | -0.10 | 1.936 | 0.734 | 62.51 | 15.6 |
| 8.5 | 3.50 | 3.24 | 2.86 | -0.09 | -0.10 | -0.22 | 2.73 | 2.65 | 3.45 | 0.20 | 0.07 | -0.26 | 1.943 | 0.757 | 65.24 | 15.9 |
| 8.6 | 3.52 | 3.14 | 2.66 | 0.05 | 0.08 | -0.06 | 2.86 | 2.77 | 3.48 | 0.13 | 0.07 | -0.23 | 1.930 | 0.787 | 68.59 | 16.3 |
| 8.7 | 3.50 | 3.11 | 2.66 | 0.16 | 0.08 | -0.08 | 3.00 | 2.71 | 3.27 | 0.21 | 0.23 | -0.19 | 1.923 | 0.778 | 68.59 | 16.0 |
| 8.8 | 3.51 | 3.25 | 2.93 | 0.15 | -0.05 | -0.07 | 3.16 | 2.78 | 3.32 | 0.29 | 0.27 | -0.25 | 1.961 | 0.787 | 70.17 | 16.5 |
| 8.9 | 3.44 | 3.26 | 3.04 | 0.17 | -0.15 | -0.01 | 3.46 | 2.98 | 3.69 | 0.36 | 0.15 | -0.35 | 1.991 | 0.848 | 76.49 | 17.6 |
| 9.0 | 3.17 | 3.19 | 2.85 | 0.07 | -0.08 | 0.20 | 3.68 | 3.12 | 4.06 | 0.50 | 0.06 | -0.36 | 1.977 | 0.916 | 83.53 | 18.5 |
| 9.1 | 2.89 | 3.14 | 2.49 | -0.10 | -0.02 | 0.26 | 3.75 | 3.20 | 4.32 | 0.44 | 0.02 | -0.22 | 1.943 | 0.967 | 89.21 | 19.2 |
| 9.2 | 2.72 | 3.15 | 2.04 | -0.11 | 0.11 | 0.28 | 3.73 | 3.32 | 4.40 | 0.36 | 0.06 | -0.25 | 1.907 | 1.000 | 93.28 | 19.6 |
| 9.3 | 2.57 | 3.14 | 1.61 | -0.17 | 0.10 | 0.50 | 3.82 | 3.57 | 4.22 | 0.34 | 0.22 | -0.16 | 1.873 | 1.033 | 97.35 | 20.1 |
| 9.4 | 2.35 | 2.94 | 1.49 | -0.17 | -0.03 | 0.55 | 3.80 | 3.84 | 3.99 | 0.25 | 0.23 | 0.13 | 1.837 | 1.055 | 100.55 | 20.2 |
| 9.5 | 2.24 | 2.65 | 1.36 | -0.15 | -0.01 | 0.35 | 3.91 | 4.01 | 3.99 | 0.27 | 0.20 | 0.39 | 1.812 | 1.095 | 105.47 | 20.6 |
| 9.6 | 1.83 | 2.29 | 0.97 | -0.16 | -0.05 | 0.04 | 3.93 | 4.08 | 3.88 | 0.26 | 0.24 | 0.34 | 1.733 | 1.144 | 111.35 | 21.2 |
| 9.7 | 1.59 | 2.00 | 0.78 | -0.20 | -0.10 | 0.03 | 3.72 | 3.93 | 3.41 | 0.31 | 0.28 | 0.14 | 1.646 | 1.119 | 110.00 | 20.4 |
| 9.8 | 1.44 | 1.89 | 0.93 | -0.40 | -0.24 | 0.15 | 3.56 | 3.87 | 3.17 | 0.32 | 0.25 | 0.17 | 1.618 | 1.092 | 108.49 | 19.8 |
| 9.9 | 1.29 | 1.67 | 0.91 | -0.52 | -0.29 | 0.10 | 3.37 | 3.86 | 3.10 | 0.02 | 0.13 | 0.32 | 1.576 | 1.093 | 109.67 | 19.8 |
| 10.0 | 1.28 | 1.42 | 0.83 | -0.31 | -0.29 | -0.11 | 3.10 | 3.69 | 2.90 | -0.17 | 0.02 | 0.33 | 1.518 | 1.062 | 107.68 | 18.8 |
| 10.1 | 1.39 | 1.36 | 0.85 | -0.19 | -0.23 | -0.20 | 3.00 | 3.47 | 2.63 | -0.13 | -0.09 | 0.17 | 1.493 | 1.015 | 103.87 | 17.7 |
| 10.2 | 1.45 | 1.36 | 1.05 | -0.17 | -0.14 | -0.16 | 3.04 | 3.35 | 2.36 | -0.13 | -0.13 | 0.06 | 1.495 | 0.974 | 100.73 | 16.6 |
| 10.3 | 1.29 | 1.31 | 1.37 | -0.14 | -0.06 | -0.12 | 3.13 | 3.32 | 2.33 | -0.17 | -0.15 | 0.01 | 1.506 | 0.972 | 101.48 | 16.5 |
| 10.4 | 1.04 | 1.19 | 1.45 | -0.07 | 0.04 | -0.08 | 2.91 | 3.20 | 2.48 | -0.21 | -0.14 | -0.01 | 1.474 | 0.972 | 102.46 | 16.5 |
| 10.5 | 1.10 | 1.22 | 1.45 | 0.02 | 0.12 | -0.04 | 2.63 | 3.07 | 2.46 | -0.21 | -0.07 | -0.02 | 1.458 | 0.934 | 99.35 | 15.6 |
| 10.6 | 1.20 | 1.13 | 1.50 | 0.07 | 0.13 | -0.02 | 2.55 | 3.02 | 2.40 | -0.19 | 0.04 | -0.01 | 1.454 | 0.915 | 98.26 | 15.2 |
| 10.7 | 1.22 | 1.11 | 1.67 | 0.16 | 0.10 | 0.02 | 2.47 | 2.83 | 2.36 | -0.17 | 0.09 | 0.00 | 1.452 | 0.879 | 95.31 | 14.5 |
| 10.8 | 1.28 | 1.17 | 1.86 | 0.22 | 0.10 | 0.03 | 2.36 | 2.71 | 2.48 | -0.07 | 0.15 | 0.07 | 1.472 | 0.855 | 93.54 | 14.1 |
| 10.9 | 1.41 | 1.22 | 1.88 | 0.19 | 0.03 | -0.02 | 2.28 | 2.59 | 2.70 | 0.01 | 0.18 | 0.06 | 1.491 | 0.847 | 93.62 | 14.0 |
| 11.0 | 1.52 | 1.39 | 1.79 | 0.15 | 0.00 | 0.00 | 2.30 | 2.49 | 2.79 | 0.01 | 0.20 | 0.05 | 1.507 | 0.838 | 93.44 | 13.7 |
| 11.1 | 1.58 | 1.55 | 1.77 | 0.20 | -0.08 | -0.03 | 2.31 | 2.57 | 2.80 | 0.00 | 0.21 | 0.09 | 1.528 | 0.838 | 94.26 | 13.9 |
| 11.2 | 1.69 | 1.55 | 1.84 | 0.20 | -0.12 | -0.05 | 2.35 | 2.64 | 2.86 | 0.08 | 0.17 | 0.04 | 1.551 | 0.844 | 95.84 | 14.1 |
| 11.3 | 1.71 | 1.60 | 1.83 | 0.17 | -0.14 | 0.00 | 2.46 | 2.63 | 3.05 | 0.11 | 0.14 | 0.07 | 1.568 | 0.865 | 99.04 | 14.6 |
| 11.4 | 1.67 | 1.69 | 1.66 | 0.14 | -0.16 | -0.05 | 2.50 | 2.69 | 3.15 | 0.11 | 0.11 | 0.11 | 1.569 | 0.886 | 102.33 | 15.0 |
| 11.5 | 1.66 | 1.75 | 1.61 | 0.16 | -0.20 | -0.10 | 2.49 | 2.81 | 3.13 | 0.11 | 0.07 | 0.08 | 1.572 | 0.894 | 104.17 | 15.2 |
| 11.6 | 1.70 | 1.74 | 1.57 | 0.16 | -0.16 | -0.12 | 2.48 | 2.94 | 3.20 | 0.13 | -0.01 | 0.04 | 1.581 | 0.910 | 106.96 | 15.6 |
| 11.7 | 1.75 | 1.70 | 1.52 | 0.16 | -0.10 | -0.12 | 2.53 | 3.07 | 3.28 | 0.16 | 0.01 | 0.03 | 1.588 | 0.931 | 110.41 | 16.0 |
| 11.8 | 1.79 | 1.61 | 1.39 | 0.15 | -0.13 | -0.14 | 2.58 | 3.22 | 3.35 | 0.20 | 0.01 | -0.03 | 1.588 | 0.960 | 114.86 | 16.7 |
| 11.9 | 1.81 | 1.44 | 1.28 | 0.13 | -0.10 | -0.06 | 2.67 | 3.31 | 3.38 | 0.22 | -0.03 | -0.10 | 1.578 | 0.989 | 119.27 | 17.2 |
| 12.0 | 1.84 | 1.25 | 1.14 | 0.12 | -0.06 | 0.02 | 2.74 | 3.31 | 3.36 | 0.25 | -0.02 | -0.05 | 1.557 | 1.008 | 122.58 | 17.6 |
| 12.1 | 1.86 | 1.14 | 1.13 | 0.10 | -0.05 | 0.02 | 2.92 | 3.22 | 3.31 | 0.29 | 0.01 | 0.01 | 1.551 | 1.015 | 124.48 | 17.8 |
| 12.2 | 1.73 | 1.10 | 1.09 | 0.03 | -0.05 | -0.01 | 3.06 | 3.18 | 3.43 | 0.31 | 0.01 | 0.07 | 1.546 | 1.042 | 128.81 | 18.3 |
| 12.3 | 1.63 | 1.06 | 0.89 | 0.00 | -0.03 | -0.09 | 3.08 | 3.15 | 3.51 | 0.27 | 0.02 | 0.06 | 1.525 | 1.064 | 132.64 | 18.8 |
| 12.4 | 1.62 | 1.02 | 0.68 | 0.03 | -0.02 | -0.10 | 3.16 | 3.18 | 3.42 | 0.30 | 0.05 | 0.02 | 1.508 | 1.080 | 135.69 | 19.2 |
| 12.5 | 1.50 | 0.93 | 0.62 | -0.04 | -0.01 | -0.09 | 3.33 | 3.18 | 3.31 | 0.37 | 0.08 | 0.00 | 1.492 | 1.098 | 139.06 | 19.6 |
| 13.0 | 0.92 | 0.79 | 0.27 | -0.19 | -0.18 | -0.07 | 3.24 | 3.15 | 3.09 | 0.22 | 0.00 | -0.04 | 1.394 | 1.134 | 149.38 | 20.7 |
| 13.5 | 0.38 | 0.22 | 0.08 | -0.27 | -0.17 | 0.00 | 3.14 | 3.17 | 2.77 | 0.01 | -0.11 | -0.17 | 1.277 | 1.185 | 162.13 | 22.7 |
| 14.0 | 0.06 | -0.11 | -0.21 | -0.15 | 0.00 | 0.13 | 2.74 | 2.73 | 2.66 | -0.09 | -0.14 | -0.02 | 1.145 | 1.183 | 167.86 | 23.8 |
| 14.5 | -0.02 | -0.26 | -0.28 | -0.11 | 0.02 | 0.04 | 2.54 | 2.41 | 2.18 | -0.05 | -0.09 | 0.02 | 1.048 | 1.133 | 166.58 | 23.6 |
| 15.0 | -0.17 | -0.26 | -0.31 | -0.04 | -0.01 | 0.06 | 2.24 | 2.19 | 1.92 | -0.05 | -0.05 | 0.02 | 0.970 | 1.090 | 165.68 | 23.6 |
| 15.5 | -0.29 | -0.31 | -0.24 | -0.09 | 0.02 | 0.00 | 1.88 | 1.92 | 1.73 | -0.07 | -0.06 | 0.01 | 0.891 | 1.036 | 162.75 | 23.4 |
| 16.0 | -0.20 | -0.36 | -0.26 | -0.02 | 0.03 | 0.04 | 1.72 | 1.69 | 1.53 | -0.09 | -0.02 | 0.01 | 0.835 | 0.986 | 159.84 | 23.1 |
| 16.5 | -0.22 | -0.29 | -0.19 | -0.01 | 0.00 | -0.04 | 1.59 | 1.49 | 1.46 | 0.01 | -0.03 | 0.02 | 0.805 | 0.938 | 156.93 | 22.2 |
| 17.0 | -0.21 | -0.26 | -0.13 | -0.02 | 0.02 | -0.04 | 1.37 | 1.31 | 1.36 | -0.04 | -0.02 | -0.02 | 0.762 | 0.884 | 152.33 | 21.6 |
| 17.5 | -0.12 | -0.24 | -0.15 | 0.00 | -0.01 | 0.04 | 1.30 | 1.28 | 1.29 | -0.05 | 0.05 | -0.02 | 0.752 | 0.857 | 152.09 | 20.9 |
| 18.0 | -0.15 | -0.24 | -0.18 | -0.02 | 0.01 | -0.03 | 1.22 | 1.13 | 1.24 | -0.02 | 0.02 | 0.00 | 0.715 | 0.836 | 152.46 | 21.5 |
| 18.5 | -0.17 | -0.20 | -0.23 | 0.02 | -0.03 | 0.02 | 1.12 | 1.03 | 1.07 | -0.03 | 0.00 | 0.03 | 0.669 | 0.804 | 150.75 | 22.0 |
| 19.0 | -0.16 | -0.14 | -0.21 | 0.02 | -0.01 | -0.01 | 1.02 | 0.91 | 1.00 | 0.00 | -0.02 | -0.01 | 0.641 | 0.761 | 146.61 | 21.7 |
| 19.5 | -0.17 | -0.16 | -0.20 | 0.01 | -0.02 | -0.01 | 0.94 | 0.88 | 0.85 | -0.01 | -0.02 | -0.01 | 0.605 | 0.736 | 145.53 | 22.4 |
| 20.0 | -0.11 | -0.14 | -0.18 | 0.00 | 0.01 | -0.01 | 0.82 | 0.78 | 0.74 | 0.00 | -0.03 | 0.00 | 0.570 | 0.683 | 138.43 | 22.3 |
| 20.5 | -0.11 | -0.10 | -0.08 | 0.00 | 0.02 | 0.00 | 0.75 | 0.68 | 0.63 | 0.00 | 0.00 | 0.00 | 0.548 | 0.629 | 130.70 | 21.5 |
| 21.0 | -0.08 | -0.07 | -0.06 | -0.01 | 0.02 | 0.00 | 0.67 | 0.61 | 0.58 | -0.01 | -0.01 | -0.01 | 0.527 | 0.589 | 125.38 | 21.3 |
| 21.5 | -0.04 | -0.03 | -0.03 | 0.00 | 0.00 | -0.02 | 0.58 | 0.54 | 0.52 | -0.01 | 0.01 | 0.01 | 0.507 | 0.541 | 117.83 | 20.9 |
| 22.0 | -0.01 | 0.01 | 0.04 | 0.00 | 0.00 | -0.01 | 0.52 | 0.47 | 0.49 | 0.00 | 0.00 | -0.01 | 0.503 | 0.491 | 109.54 | 19.5 |
| 22.5 | 0.05 | 0.07 | 0.05 | -0.02 | -0.01 | -0.01 | 0.47 | 0.44 | 0.44 | 0.00 | 0.00 | 0.00 | 0.505 | 0.446 | 101.82 | 18.0 |
| 23.0 | 0.07 | 0.09 | 0.09 | -0.01 | -0.01 | -0.01 | 0.44 | 0.39 | 0.39 | -0.02 | 0.00 | -0.01 | 0.498 | 0.407 | 94.94 | 17.4 |
| 23.5 | 0.10 | 0.12 | 0.11 | 0.00 | 0.00 | 0.00 | 0.38 | 0.35 | 0.35 | -0.01 | 0.00 | -0.02 | 0.494 | 0.364 | 86.77 | 16.5 |
| 24.0 | 0.14 | 0.15 | 0.15 | 0.01 | 0.00 | 0.00 | 0.33 | 0.32 | 0.31 | -0.01 | 0.00 | -0.01 | 0.499 | 0.320 | 77.91 | 15.1 |
| 24.5 | 0.17 | 0.18 | 0.19 | 0.01 | 0.00 | 0.01 | 0.29 | 0.29 | 0.28 | -0.02 | 0.00 | -0.01 | 0.509 | 0.279 | 69.32 | 13.5 |

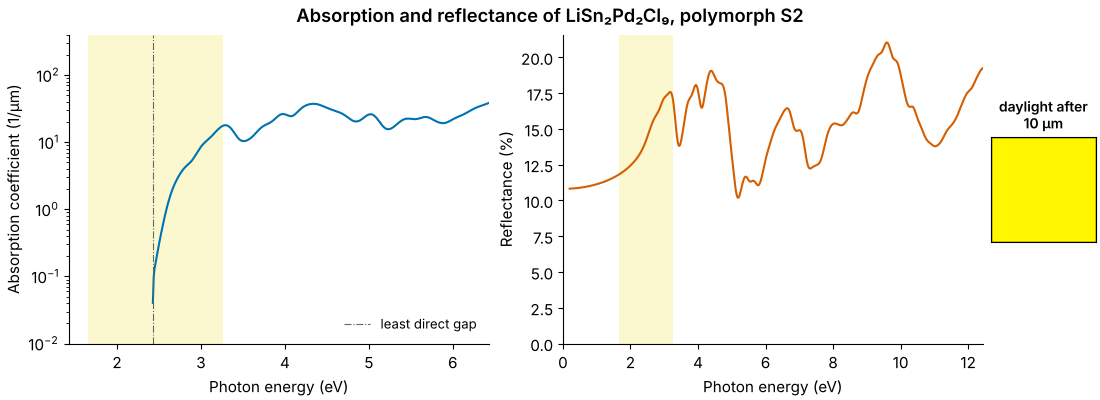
The absorption coefficient of the mean permittivity (left), and the reflectance face on as a mean over polarisations, smoothed by 0.05 eV (middle), moved up by 1.05 eV to HSE06's gap. Yellow marks the visible range. The square is the colour of daylight after 10 µm of the crystal, with no loss to reflection.

Daylight that has passed 10 µm of the crystal has the CIELAB coordinates L* 96, a* -15, b* 133, which is yellow. With no shift it has L* 0, a* 0, b* 0, which is black. Daylight and the eye are the CIE's standards, D65 and the observer of 1931.

These are the most prominent peaks of the mean ε₂ between bands below 12 eV, after smoothing by 0.1 eV. The shares are those of the transitions within 0.25 eV of each, by the shells on which they start and end.

| Energy (eV) | ε₂ | Largest shares |
| --- | --- | --- |
| 3.24 | 2.08 | Pd d → Pd d 37%, Pd d → Cl p 21% and Pd d → Sn s 11% |
| 4.28 | 3.23 | Cl p → Pd d 25%, Pd d → Pd d 23% and Cl p → Cl p 14% |
| 6.68 | 2.88 | Cl p → Pd d 20%, Pd d → Sn p 14% and Cl p → Cl p 13% |
| 9.50 | 3.92 | Cl p → Sn p 27%, Cl p → Cl p 13% and Pd d → Sn p 10% |

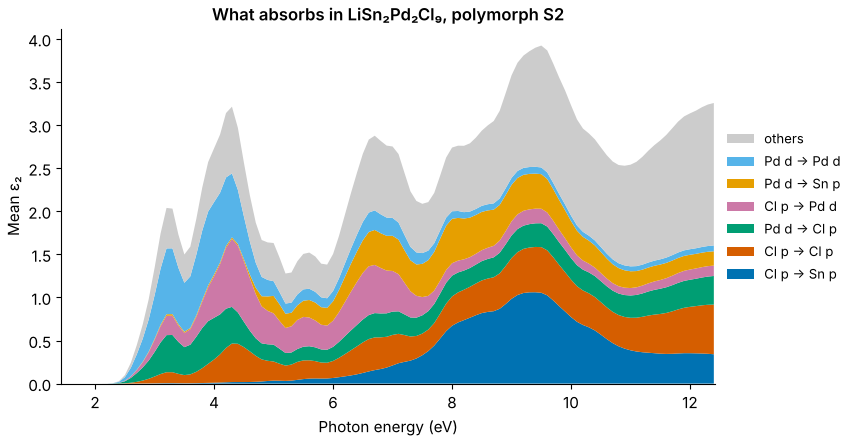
The mean ε₂, moved up by 1.05 eV to HSE06's gap, smoothed by 0.1 eV and split by the shells on which its transitions start and end. The shares are those at the coarser mesh's points, by the states' weights in the atoms' spheres.

#### Energy loss and films

A fast electron loses energy in proportion to −Im(1/ε), which peaks at a plasmon, where ε₁ passes through zero. A peak at which ε₁ stays far from zero comes from transitions between bands, and the main plasmon can lie above the range shown. Local fields, which are left out, move such peaks, and transitions above 30 eV count here only by their static part. The curve is highest near the end of its range, and isn't reliable there, since local fields can damp such a rise strongly and the calculated bands are running out.

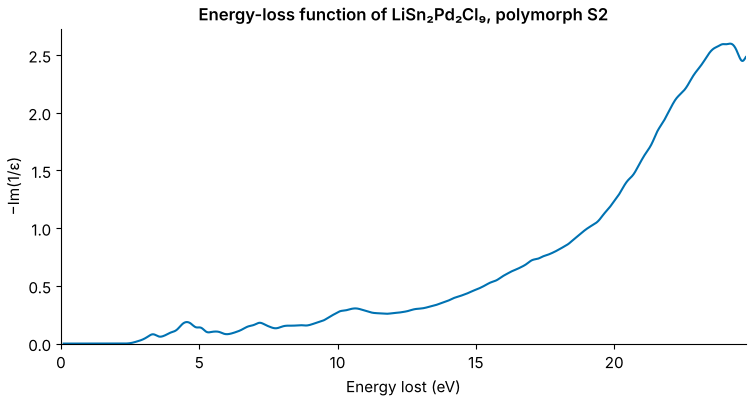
The loss function of the mean permittivity, as fast electrons would see it at small angles, moved up by 1.05 eV to HSE06's gap, smoothed by 0.1 eV.

A free-standing film of thickness d passes the share |(1 − r²) e^(iδ) / (1 − r² e^(2iδ))|² of the light, with r = (√ε − 1)/(√ε + 1) and δ = 2π √ε d/λ. The table gives it in %, for the mean permittivity.

| Wavelength (nm) | 50 nm | 200 nm | 1000 nm |
| --- | --- | --- | --- |
| 193 | 11.5 | 0.0 | 0.0 |
| 248 | 24.1 | 0.5 | 0.0 |
| 355 | 40.6 | 9.0 | 0.0 |
| 405 | 35.9 | 8.5 | 0.0 |
| 486 | 53.7 | 75.7 | 36.4 |
| 589 | 64.6 | 60.9 | 85.0 |
| 656 | 69.0 | 73.9 | 67.6 |
| 1064 | 84.7 | 78.4 | 81.4 |
| 1550 | 92.0 | 64.2 | 65.4 |
| 2500 | 96.7 | 72.0 | 66.3 |

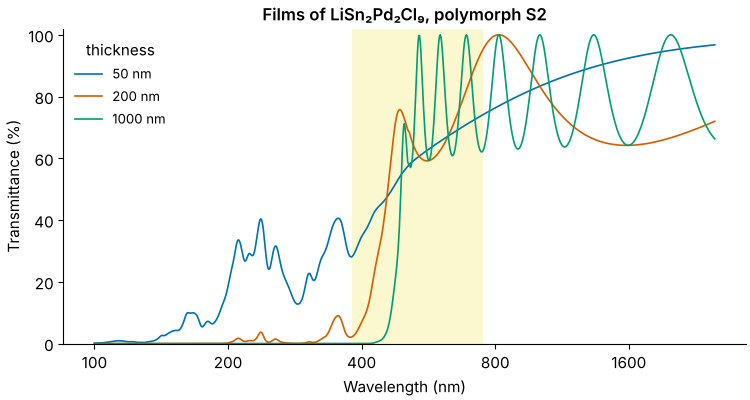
The transmittance of free-standing films of fine grains, with their interference fringes, moved up by 1.05 eV to HSE06's gap. Yellow marks the visible range.

#### Refractive index

Under the gap the principal indices are the roots of the tensor's eigenvalues, and the birefringence is the greatest less the least. The lattice's part, which lowers the index in the infrared, is left out.

| Wavelength (nm) | Least | Middle | Greatest | Mean | Birefringence |
| --- | --- | --- | --- | --- | --- |
| 589 | 1.943 | 2.110 | 2.270 | 2.108 | 0.327 |
| 656 | 1.925 | 2.078 | 2.220 | 2.074 | 0.295 |
| 1064 | 1.888 | 2.015 | 2.128 | 2.010 | 0.240 |
| 1550 | 1.878 | 1.999 | 2.104 | 1.993 | 0.226 |
| 2500 | 1.872 | 1.990 | 2.092 | 1.985 | 0.220 |
| 5000 | 1.870 | 1.987 | 2.087 | 1.981 | 0.217 |

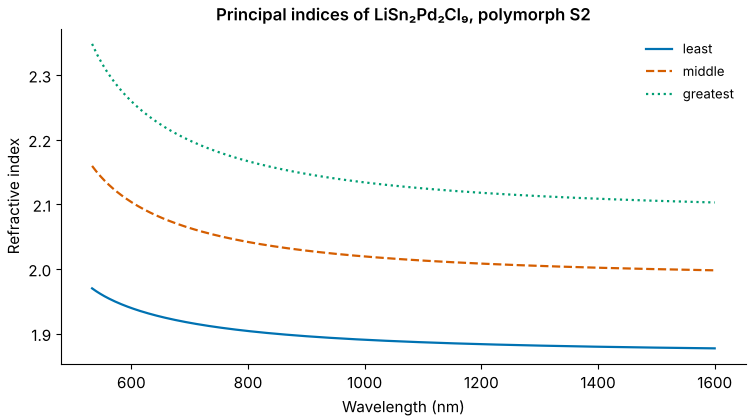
The three principal refractive indices where the crystal doesn't absorb by direct transitions, moved up by 1.05 eV to HSE06's gap. The lattice's part is left out.

Up to 1.82 eV the mean permittivity fits Sellmeier's form n² = 2.7495 + 1.1779 λ²/(λ² − 0.10660), with λ in µm, and misses by 1.9e-04 as a root mean square. From it come the group index, n − λ dn/dλ, and the dispersion of the group velocity, λ³/(2πc²) d²n/dλ². The lattice's part, which turns the dispersion negative in the infrared, is left out.

| Wavelength (nm) | Index | Group index | Dispersion (fs²/mm) |
| --- | --- | --- | --- |
| 1064 | 2.012 | 2.080 | 428 |
| 1550 | 1.996 | 2.024 | 250 |
| 2500 | 1.987 | 1.997 | 142 |

#### Excitons

The band structure's run gave the edges' curvatures along x, y and z, as inverse masses in units of the free electron's: 0.052, 0.073, 1.060 for holes and 0.168, 0.294, 0.745 for electrons. Their means are 0.395 and 0.402, so the reduced mass is μ = 1/(0.395 + 0.402) = 1.254. With the electronic permittivity ε = 3.93, the hydrogen model binds an exciton by 13.606 eV × μ/ε² = 1106 meV, at a radius of 0.529 Å × ε/μ = 1.7 Å. That radius is under 8 Å, the least at which the model is trusted here, so the number only says that the exciton is tightly bound.

#### As a solar absorber

A film of thickness d with a mirror behind it absorbs the share 1 − exp(−2αd) of each energy in the standard spectrum AM1.5G (ASTM G173, 1000 W/m²), which gives its short-circuit current J. Its dark current is taken as the emission of a perfect absorber with its gap of 2.4271 eV, without spin–orbit coupling, at 300 K: J₀ = 2πq (kT)³ (x² + 2x + 2) exp(−x)/(h³c²) = 4.15e-35 mA/cm², with q the electron's charge and x the gap over kT. So a weak edge lowers the current, and isn't allowed to raise the open-circuit voltage, V = kT ln(J/J₀ + 1)/q. The efficiency is the greatest power on the diode's curve, J × V × the fill factor, over the sunlight's. All the sunlight above the gap would give 7.1 mA/cm² and 14.0%, which is Shockley and Queisser's limit. Defects, reflection and transport are left out.

| Thickness (nm) | J (mA/cm²) | Share of the light above the gap (%) | V (V) | Fill factor | Efficiency (%) |
| --- | --- | --- | --- | --- | --- |
| 50 | 2.40 | 34 | 2.069 | 0.933 | 4.6 |
| 100 | 3.46 | 48 | 2.079 | 0.934 | 6.7 |
| 200 | 4.45 | 62 | 2.085 | 0.934 | 8.7 |
| 500 | 5.49 | 77 | 2.091 | 0.934 | 10.7 |
| 1000 | 6.07 | 85 | 2.093 | 0.934 | 11.9 |
| 2000 | 6.52 | 91 | 2.095 | 0.934 | 12.8 |
| 5000 | 6.92 | 97 | 2.097 | 0.934 | 13.5 |

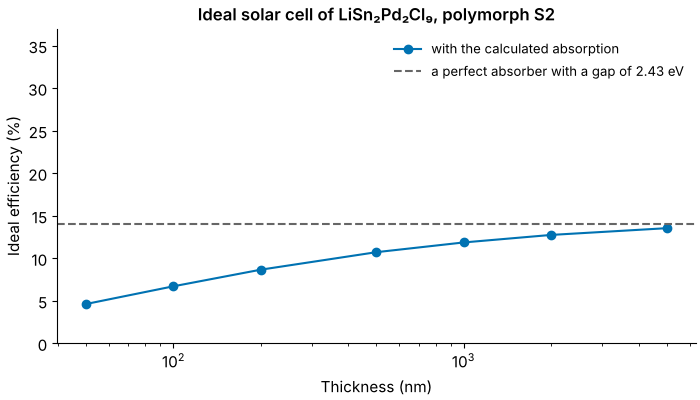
An ideal solar cell's efficiency against the film's thickness, with two passes of the light and a perfect absorber's dark current.

#### Error bars

Each value was found again from the coarser mesh's spectrum, and with the gap raised by its own error bar. Its error bar is the root of the sum of the two changes' squares. That covers the sampling of the Brillouin zone alone. The last column has each value with r²SCAN+rVV10's own gap, and so shows how much it hangs on the functional. Neither covers excitons, local fields or the lattice's motion.

|  | Finer mesh | Coarser mesh | Gap raised by its error bar | ± | With no shift |
| --- | --- | --- | --- | --- | --- |
| Mean electronic permittivity after the shift | 3.927 | 3.950 | 3.914 | 0.026 | 4.501 |
| Least principal permittivity | 3.493 | 3.496 | 3.484 | 0.009 | 3.883 |
| Greatest principal permittivity | 4.347 | 4.367 | 4.330 | 0.026 | 5.116 |
| Mean index at 589 nm | 2.1077 | 2.1149 | 2.1007 | 0.0101 | – |
| Birefringence at 589 nm without local fields | 0.3266 | 0.3350 | 0.3210 | 0.0101 | – |
| Energy at which absorption first reaches 1 per µm (eV) | 2.589 | 2.586 | 2.618 | 0.030 | 1.590 |
| Absorption 0.5 eV above the least direct gap (1/µm) | 6.17 | 4.80 | 6.22 | 1.37 | 3.86 |
| Absorption 1 eV above the least direct gap (1/µm) | 12.18 | 15.90 | 12.26 | 3.72 | 8.21 |
| Ideal solar efficiency of a 500 nm film (%) | 10.72 | 10.74 | 10.23 | 0.50 | 26.56 |
| Ideal solar efficiency of a 2 µm film (%) | 12.75 | 12.65 | 12.21 | 0.55 | 30.54 |
| Solar limit of a perfect absorber with the same gap (%) | 13.98 | 13.98 | 13.38 | 0.60 | 33.61 |
| Reflectance at 589 nm (%) | 12.70 | 12.80 | 12.59 | 0.15 | 18.24 |

The error bar of HSE06's gaps is the 0.0301 eV between its two meshes, and covers the mesh alone.

#### Limits

The shift rests on HSE06. Another hybrid can give another gap, which the error bars don't cover.

The exciton's radius is too small for the hydrogen model, so its binding is only a rough size.

Local fields differ between the axes, so they can change the birefringence by far more than its error bar here. A self-consistent response to a field includes them, and this spectrum doesn't.

Gaussians at a few k-points give the absorption just above the edge as separate bumps, and what they spill under the least direct gap is cut from ε₂ but kept in ε₁. So the onset and any thin film's efficiency are rough.



Further known sources of error: the limited number of empty bands.

## Carrier masses of LiSn2Pd2Cl9 (S2)

The bands are VASP's, in r²SCAN, with a Hubbard U where the polymorph has one.

The values are those of state S2, which stands for the polymorph.

### The bands

The cell, in Å, is the one relaxed in r²SCAN+rVV10, with 56 atoms. Tensors below are in its Cartesian frame, directions in square brackets are the nearest short multiples of its vectors, within 8°, and k-points are fractions of its reciprocal vectors.

```
    9.7511    -0.0543     0.0115
    3.9271    11.8790     0.0292
    2.2709     3.1310    12.7653
```

The density was found in r²SCAN without spin–orbit coupling, in VASP, with plane waves to 500 eV on a 3×3×2 mesh. rVV10, which serves the forces, is left out.

VASP printed these iterations, with the energy, its change and the residuals:

```
       N       E                     dE             d eps       ncg     rms          rms(c)
DAV:   1    -0.663325879438E+03   -0.66333E+03   -0.93969E+00 11085   0.140E+01    0.529E+00
DAV:   2    -0.663299455940E+03    0.26423E-01   -0.10248E+00 12420   0.737E+00    0.364E+00
DAV:   3    -0.663314194482E+03   -0.14739E-01   -0.21817E-01 12600   0.251E+00    0.215E+00
DAV:   4    -0.663329143717E+03   -0.14949E-01   -0.94136E-02 12420   0.129E+00    0.469E-01
DAV:   5    -0.663327308647E+03    0.18351E-02   -0.18627E-02 12195   0.923E-01    0.363E-01
DAV:   6    -0.663326796822E+03    0.51183E-03   -0.33327E-03 10980   0.270E-01    0.222E-01
DAV:   7    -0.663326514321E+03    0.28250E-03   -0.34050E-04  5655   0.144E-01    0.804E-02
DAV:   8    -0.663326441510E+03    0.72811E-04   -0.17305E-04  4770   0.158E-01    0.188E-02
DAV:   9    -0.663326423217E+03    0.18294E-04   -0.16277E-04  4500   0.140E-01    0.130E-02
DAV:  10    -0.663326436268E+03   -0.13051E-04   -0.13631E-04  4500   0.151E-01    0.847E-03
DAV:  11    -0.663326437808E+03   -0.15405E-05   -0.11564E-04  4500   0.115E-01    0.555E-03
DAV:  12    -0.663326450685E+03   -0.12876E-04   -0.96434E-05  4185   0.121E-01    0.717E-03
DAV:  13    -0.663326455107E+03   -0.44222E-05   -0.77664E-05  4095   0.975E-02
   1 F= -.66332646E+03 E0= -.66332646E+03  d E =-.143767E-76
```

Transport needs the bands' slopes within a few kT of each edge, which a uniform mesh smooths over where a valley is narrow. So the levels were found on a 6×4×4 mesh, and its spacing was then halved at some of the places where a band bends sharply near an edge, the sharpest first. That gave 112 distinct k-points, 52 of them on the uniform mesh. 20 valence and 8 conduction bands come within 1.2 eV of the edges, and BoltzTraP2 fitted each by a Fourier series that reaches 102 Å in real space. The density, the levels and the fit took 18134 s on 60 CPUs (AMD EPYC).

These are the levels in eV that VASP returned at those k-points, beginning with the nearest to either edge. V1 is the highest valence level and C1 the lowest conduction level.

| k | V3 | V2 | V1 | C1 | C2 | C3 |
| --- | --- | --- | --- | --- | --- | --- |
| (0, 0, 0) | 0.9227 | 1.2296 | 1.3174 | 2.6957 | 2.8153 | 2.8814 |
| (0, 0.25, 0) | 0.9216 | 1.2279 | 1.3163 | 2.7254 | 2.8208 | 2.8746 |
| (0.167, 0, 0) | 0.9199 | 1.2270 | 1.3163 | 2.7060 | 2.7899 | 2.8825 |
| (0.167, 0.25, 0) | 0.9176 | 1.2256 | 1.3153 | 2.7158 | 2.8340 | 2.8734 |
| (0, 0.5, 0) | 0.9205 | 1.2260 | 1.3151 | 2.7821 | 2.8152 | 2.8491 |
| (0.167, −0.25, 0) | 0.9199 | 1.2247 | 1.3150 | 2.7457 | 2.7745 | 2.8630 |
| (0.167, 0.5, 0) | 0.9177 | 1.2232 | 1.3139 | 2.7657 | 2.8121 | 2.8387 |
| (0.333, 0, 0) | 0.9137 | 1.2195 | 1.3131 | 2.7199 | 2.7442 | 2.8710 |
| (0.333, 0.25, 0) | 0.9107 | 1.2203 | 1.3130 | 2.7251 | 2.8060 | 2.8668 |
| (0.333, 0.5, 0) | 0.9108 | 1.2183 | 1.3119 | 2.7554 | 2.8158 | 2.8324 |
| (0.333, −0.25, 0) | 0.9139 | 1.2174 | 1.3119 | 2.7427 | 2.7538 | 2.8433 |
| (0.5, 0, 0) | 0.9103 | 1.2140 | 1.3110 | 2.7181 | 2.7279 | 2.8572 |
| (0.5, 0.25, 0) | 0.9086 | 1.2153 | 1.3110 | 2.7400 | 2.7623 | 2.8452 |
| (0.5, 0.5, 0) | 0.9066 | 1.2164 | 1.3110 | 2.7569 | 2.8158 | 2.8427 |
| (0.167, 0.25, 0.25) | 0.9569 | 1.1688 | 1.2587 | 2.7016 | 2.7978 | 2.8716 |
| (0.167, 0.375, 0.375) | 1.0212 | 1.1037 | 1.1929 | 2.7076 | 2.7812 | 2.8679 |
| (0.167, 0.5, 0.375) | 1.0219 | 1.1028 | 1.1924 | 2.7091 | 2.7849 | 2.8639 |
| (0, 0.25, 0.25) | 0.9623 | 1.1693 | 1.2586 | 2.7093 | 2.7827 | 2.8780 |
| (0.25, −0.375, 0.5) | 1.0475 | 1.0958 | 1.1179 | 2.7116 | 2.7717 | 2.8622 |
| (0.083, 0.375, 0.375) | 1.0243 | 1.1041 | 1.1931 | 2.7124 | 2.7746 | 2.8723 |
| (0.25, 0.5, 0.5) | 1.0471 | 1.0957 | 1.1180 | 2.7127 | 2.7648 | 2.8640 |
| (0.333, 0.5, 0.25) | 0.9524 | 1.1619 | 1.2548 | 2.7130 | 2.8142 | 2.8595 |
| (0.333, 0.25, 0.25) | 0.9510 | 1.1636 | 1.2560 | 2.7134 | 2.7755 | 2.8661 |
| (0.167, 0.5, 0.5) | 1.0486 | 1.0975 | 1.1199 | 2.7145 | 2.7637 | 2.8692 |
| (0.25, −0.375, −0.375) | 1.0270 | 1.0962 | 1.1859 | 2.7153 | 2.7514 | 2.8678 |
| (0.333, −0.25, −0.25) | 0.9583 | 1.1588 | 1.2518 | 2.7160 | 2.7398 | 2.8644 |
| (0.167, 0.5, 0.25) | 0.9583 | 1.1662 | 1.2576 | 2.7169 | 2.8152 | 2.8564 |
| (0.333, 0.5, 0.5) | 1.0451 | 1.0940 | 1.1162 | 2.7169 | 2.7609 | 2.8610 |
| (0.083, 0.5, 0.375) | 1.0248 | 1.1031 | 1.1927 | 2.7181 | 2.7756 | 2.8702 |
| (0.167, −0.375, 0.5) | 1.0491 | 1.0978 | 1.1200 | 2.7186 | 2.7679 | 2.8694 |
| (0.167, −0.375, −0.375) | 1.0284 | 1.0986 | 1.1882 | 2.7207 | 2.7497 | 2.8749 |
| (0, 0.375, 0.375) | 1.0269 | 1.1030 | 1.1923 | 2.7209 | 2.7615 | 2.8766 |
| (0.333, −0.25, 0.5) | 1.0462 | 1.0939 | 1.1156 | 2.7216 | 2.7871 | 2.8534 |
| (0.083, 0.5, 0.5) | 1.0496 | 1.0990 | 1.1213 | 2.7217 | 2.7575 | 2.8741 |
| (0.167, 0.25, 0.375) | 1.0210 | 1.1048 | 1.1935 | 2.7224 | 2.7880 | 2.8723 |
| (0.083, 0.25, 0.375) | 1.0244 | 1.1052 | 1.1935 | 2.7227 | 2.7869 | 2.8750 |
| (0.167, −0.25, −0.25) | 0.9629 | 1.1651 | 1.2555 | 2.7245 | 2.7453 | 2.8816 |
| (0.5, 0.25, 0.25) | 0.9518 | 1.1575 | 1.2523 | 2.7253 | 2.7419 | 2.8572 |
| (0.083, −0.375, −0.375) | 1.0283 | 1.1010 | 1.1905 | 2.7264 | 2.7498 | 2.8780 |
| (0, 0.5, 0.5) | 1.0499 | 1.0995 | 1.1218 | 2.7272 | 2.7522 | 2.8761 |
| (0, 0.25, 0.375) | 1.0271 | 1.1043 | 1.1927 | 2.7280 | 2.7760 | 2.8783 |
| (0.167, 0.375, 0.5) | 1.0491 | 1.0974 | 1.1201 | 2.7280 | 2.7711 | 2.8700 |
| (0, 0.5, 0.375) | 1.0271 | 1.1021 | 1.1919 | 2.7289 | 2.7630 | 2.8752 |
| (0.5, 0.5, 0.5) | 1.0426 | 1.0927 | 1.1144 | 2.7294 | 2.7503 | 2.8613 |
| (0.5, 0.5, 0.25) | 0.9517 | 1.1579 | 1.2521 | 2.7296 | 2.7959 | 2.8575 |
| (0.083, −0.375, 0.5) | 1.0500 | 1.0992 | 1.1215 | 2.7299 | 2.7612 | 2.8748 |
| (0.167, 0.5, −0.375) | 1.0286 | 1.0975 | 1.1877 | 2.7303 | 2.7572 | 2.8720 |
| (0.25, 0.375, 0.5) | 1.0473 | 1.0955 | 1.1184 | 2.7304 | 2.7681 | 2.8665 |
| (0.25, 0.5, −0.375) | 1.0273 | 1.0951 | 1.1855 | 2.7304 | 2.7560 | 2.8656 |
| (0.083, 0.375, 0.5) | 1.0501 | 1.0989 | 1.1214 | 2.7310 | 2.7672 | 2.8740 |
| (0.5, 0, 0.25) | 0.9523 | 1.1560 | 1.2516 | 2.7320 | 2.7613 | 2.8426 |
| (0.5, 0.25, 0.5) | 1.0428 | 1.0920 | 1.1134 | 2.7323 | 2.7865 | 2.8501 |
| (0.083, 0.5, −0.375) | 1.0284 | 1.1000 | 1.1901 | 2.7336 | 2.7560 | 2.8760 |
| (0.083, −0.25, −0.375) | 1.0287 | 1.1024 | 1.1910 | 2.7346 | 2.7602 | 2.8799 |
| (0, 0, 0.25) | 0.9641 | 1.1700 | 1.2587 | 2.7355 | 2.8244 | 2.8821 |
| (0, 0.375, 0.5) | 1.0504 | 1.0996 | 1.1219 | 2.7356 | 2.7597 | 2.8763 |
| (0, 0.5, 0.25) | 0.9621 | 1.1668 | 1.2575 | 2.7398 | 2.7875 | 2.8716 |
| (0.167, −0.25, 0.5) | 1.0501 | 1.0980 | 1.1205 | 2.7409 | 2.7814 | 2.8705 |
| (0.167, 0, −0.25) | 0.9641 | 1.1661 | 1.2559 | 2.7424 | 2.7958 | 2.8855 |
| (0.167, 0, 0.25) | 0.9592 | 1.1690 | 1.2590 | 2.7465 | 2.8035 | 2.8734 |
| (0.083, 0.125, 0.375) | 1.0248 | 1.1060 | 1.1937 | 2.7467 | 2.8079 | 2.8786 |
| (0, 0.125, 0.375) | 1.0276 | 1.1051 | 1.1928 | 2.7477 | 2.8032 | 2.8801 |
| (0.333, 0, −0.25) | 0.9584 | 1.1595 | 1.2522 | 2.7482 | 2.7556 | 2.8619 |
| (0.167, 0.125, 0.375) | 1.0214 | 1.1053 | 1.1937 | 2.7509 | 2.8010 | 2.8761 |
| (0.333, 0.5, −0.25) | 0.9572 | 1.1582 | 1.2515 | 2.7517 | 2.7652 | 2.8531 |
| (0.333, 0, 0.25) | 0.9533 | 1.1620 | 1.2555 | 2.7520 | 2.7688 | 2.8496 |
| (0, 0.375, −0.375) | 1.0276 | 1.1021 | 1.1917 | 2.7522 | 2.7784 | 2.8733 |
| (0.167, 0.5, −0.25) | 0.9618 | 1.1628 | 1.2542 | 2.7523 | 2.7656 | 2.8649 |
| (0.083, −0.125, −0.375) | 1.0292 | 1.1033 | 1.1910 | 2.7526 | 2.7879 | 2.8815 |
| (0.5, 0, 0.5) | 1.0432 | 1.0915 | 1.1124 | 2.7531 | 2.7912 | 2.8562 |
| (0.333, −0.25, 0.25) | 0.9548 | 1.1603 | 1.2543 | 2.7534 | 2.7986 | 2.8454 |
| (0.167, −0.25, 0.25) | 0.9608 | 1.1665 | 1.2579 | 2.7778 | 2.8204 | 2.8443 |
| (0, 0.25, −0.25) | 0.9640 | 1.1677 | 1.2577 | 2.7920 | 2.8228 | 2.8471 |
| (0.083, 0.25, 0.5) | 1.0513 | 1.0990 | 1.1217 | 2.7550 | 2.7885 | 2.8737 |
| (0.083, −0.25, 0.5) | 1.0512 | 1.0994 | 1.1219 | 2.7554 | 2.7763 | 2.8755 |
| (0.5, 0.25, −0.25) | 0.9520 | 1.1565 | 1.2514 | 2.7555 | 2.8055 | 2.8339 |
| (0.167, 0.25, 0.5) | 1.0501 | 1.0974 | 1.1204 | 2.7558 | 2.7879 | 2.8714 |
| (0.167, 0.375, −0.375) | 1.0290 | 1.0973 | 1.1874 | 2.7565 | 2.7741 | 2.8670 |
| (0.083, 0.375, −0.375) | 1.0289 | 1.0999 | 1.1898 | 2.7568 | 2.7744 | 2.8720 |
| (0.167, 0.25, −0.25) | 0.9629 | 1.1638 | 1.2547 | 2.7814 | 2.8268 | 2.8454 |
| (0, 0.25, 0.5) | 1.0516 | 1.0997 | 1.1223 | 2.7582 | 2.7811 | 2.8759 |
| (0.333, 0.25, 0.5) | 1.0455 | 1.0937 | 1.1165 | 2.7595 | 2.7770 | 2.8653 |
| (0.25, 0.375, −0.375) | 1.0278 | 1.0948 | 1.1854 | 2.7597 | 2.7701 | 2.8626 |
| (0.333, 0.25, −0.25) | 0.9572 | 1.1587 | 1.2519 | 2.7728 | 2.8259 | 2.8370 |
| (0.25, 0.25, 0.5) | 1.0480 | 1.0955 | 1.1187 | 2.7609 | 2.7802 | 2.8694 |
| (0.333, 0, 0.5) | 1.0466 | 1.0937 | 1.1159 | 2.7716 | 2.8048 | 2.8524 |
| (0, 0, 0.375) | 1.0282 | 1.1051 | 1.1926 | 2.7759 | 2.8308 | 2.8743 |
| (0.083, 0, −0.375) | 1.0297 | 1.1032 | 1.1907 | 2.7763 | 2.8231 | 2.8756 |
| (0.167, −0.125, 0.5) | 1.0511 | 1.0981 | 1.1209 | 2.7773 | 2.7988 | 2.8676 |
| (0.25, 0, −0.375) | 1.0279 | 1.0977 | 1.1862 | 2.7786 | 2.7872 | 2.8638 |
| (0.167, 0, −0.375) | 1.0297 | 1.1006 | 1.1885 | 2.7792 | 2.8054 | 2.8725 |
| (0.083, 0, 0.375) | 1.0254 | 1.1059 | 1.1936 | 2.7798 | 2.8262 | 2.8677 |
| (0.25, 0.25, −0.375) | 1.0281 | 1.0955 | 1.1855 | 2.7831 | 2.8010 | 2.8559 |
| (0.167, 0, 0.375) | 1.0222 | 1.1051 | 1.1936 | 2.7868 | 2.8122 | 2.8589 |
| (0, 0.25, −0.375) | 1.0282 | 1.1030 | 1.1919 | 2.7871 | 2.8000 | 2.8622 |
| (0.083, 0.125, 0.5) | 1.0524 | 1.0991 | 1.1220 | 2.7875 | 2.8129 | 2.8692 |
| (0, 0.125, 0.5) | 1.0528 | 1.0998 | 1.1225 | 2.7879 | 2.8104 | 2.8691 |
| (0.25, 0.125, 0.5) | 1.0488 | 1.0956 | 1.1188 | 2.7892 | 2.8026 | 2.8597 |
| (0.25, 0.125, −0.375) | 1.0281 | 1.0966 | 1.1858 | 2.7896 | 2.8253 | 2.8426 |
| (0.25, 0, 0.5) | 1.0493 | 1.0958 | 1.1187 | 2.7900 | 2.8144 | 2.8480 |
| (0.083, −0.125, 0.5) | 1.0524 | 1.0994 | 1.1222 | 2.7905 | 2.7993 | 2.8695 |
| (0.167, 0.25, −0.375) | 1.0295 | 1.0981 | 1.1875 | 2.7909 | 2.7954 | 2.8573 |
| (0.083, 0.25, −0.375) | 1.0295 | 1.1008 | 1.1899 | 2.7915 | 2.7964 | 2.8594 |
| (0.167, 0.125, 0.5) | 1.0511 | 1.0975 | 1.1208 | 2.7915 | 2.8064 | 2.8671 |
| (0.167, −0.125, 0.375) | 1.0230 | 1.1043 | 1.1931 | 2.7926 | 2.8230 | 2.8438 |
| (0.167, 0.125, −0.375) | 1.0298 | 1.0995 | 1.1880 | 2.7950 | 2.8302 | 2.8478 |
| (0.083, 0.125, −0.375) | 1.0298 | 1.1022 | 1.1903 | 2.7981 | 2.8293 | 2.8526 |
| (0, 0.125, −0.375) | 1.0284 | 1.1042 | 1.1922 | 2.8021 | 2.8277 | 2.8494 |
| (0.083, −0.125, 0.375) | 1.0259 | 1.1051 | 1.1933 | 2.8037 | 2.8247 | 2.8440 |
| (0.167, 0, 0.5) | 1.0515 | 1.0978 | 1.1210 | 2.8054 | 2.8203 | 2.8462 |
| (0, 0, 0.5) | 1.0533 | 1.0998 | 1.1227 | 2.8085 | 2.8256 | 2.8574 |
| (0.083, 0, 0.5) | 1.0529 | 1.0993 | 1.1223 | 2.8090 | 2.8245 | 2.8520 |

BoltzTraP2 returned 1.3174 eV for the valence band's top and 2.6944 eV for the conduction band's bottom. Their difference is a gap of 1.377 eV, against 1.375 eV in the run that relaxed the cell, which had rVV10 and other settings. A semilocal gap is too narrow, and a hybrid functional widens it by mixing in exact exchange. In separate runs in our DFT code, the dielectric-dependent hybrid of r²SCAN made this state's gap 2.088 eV wider than r²SCAN did, so for transport the two sides were moved that much further apart. That matters only for carriers that heat excites across it, and leaves the masses as they are.

A series can swing between its points, so 32 further k-points beside the edges were calculated and kept out of the fit:

| k | V1 calculated | V1 fitted | C1 calculated | C1 fitted |
| --- | --- | --- | --- | --- |
| (−0.007, 0.007, −0.018) | 1.3171 | 1.3169 | 2.6961 | 2.6961 |
| (0.019, −0.039, −0.013) | 1.3172 | 1.3167 | 2.6967 | 2.6964 |
| (−0.047, −0.024, 0.048) | 1.3150 | 1.3132 | 2.6990 | 2.6988 |
| (0.038, −0.102, 0.088) | 1.3096 | 1.3078 | 2.7169 | 2.7183 |
| (−0.007, 0.257, −0.018) | 1.3159 | 1.3160 | 2.7319 | 2.7329 |
| (0.019, 0.211, −0.013) | 1.3164 | 1.3156 | 2.7179 | 2.7174 |
| (−0.047, 0.226, 0.048) | 1.3142 | 1.3124 | 2.7178 | 2.7172 |
| (0.038, 0.148, 0.088) | 1.3097 | 1.3071 | 2.6974 | 2.6956 |
| (−0.007, 0.257, 0.232) | 1.2661 | 1.2650 | 2.7089 | 2.7089 |
| (0.019, 0.211, 0.237) | 1.2645 | 1.2648 | 2.7066 | 2.7063 |
| (−0.047, 0.226, 0.298) | 1.2350 | 1.2412 | 2.7203 | 2.7213 |
| (0.038, 0.148, 0.338) | 1.2145 | 1.2198 | 2.7316 | 2.7316 |
| (−0.007, −0.493, −0.018) | 1.3148 | 1.3147 | 2.7801 | 2.7811 |
| (0.019, 0.461, −0.013) | 1.3149 | 1.3146 | 2.7785 | 2.7795 |
| (−0.047, 0.476, 0.048) | 1.3127 | 1.3111 | 2.7776 | 2.7769 |
| (0.038, 0.398, 0.088) | 1.3082 | 1.3078 | 2.7370 | 2.7422 |
| (0.159, 0.007, −0.018) | 1.3160 | 1.3154 | 2.7050 | 2.7049 |
| (0.185, −0.039, −0.013) | 1.3157 | 1.3152 | 2.7108 | 2.7116 |
| (0.12, −0.024, 0.048) | 1.3148 | 1.3142 | 2.7058 | 2.7057 |
| (0.205, −0.102, 0.088) | 1.3082 | 1.3114 | 2.7347 | 2.7360 |
| (0.159, 0.257, −0.018) | 1.3148 | 1.3142 | 2.7207 | 2.7215 |
| (0.185, 0.211, −0.013) | 1.3151 | 1.3145 | 2.7139 | 2.7129 |
| (0.12, 0.226, 0.048) | 1.3140 | 1.3135 | 2.7046 | 2.7033 |
| (0.205, 0.148, 0.088) | 1.3086 | 1.3098 | 2.7016 | 2.6998 |
| (0.159, 0.257, 0.232) | 1.2663 | 1.2660 | 2.6996 | 2.6994 |
| (0.185, 0.211, 0.237) | 1.2643 | 1.2637 | 2.7042 | 2.7037 |
| (0.12, 0.226, 0.298) | 1.2363 | 1.2441 | 2.7098 | 2.7101 |
| (0.205, 0.148, 0.338) | 1.2144 | 1.2119 | 2.7372 | 2.7372 |
| (0.326, −0.493, 0.232) | 1.2626 | 1.2650 | 2.7154 | 2.7159 |
| (0.352, 0.461, 0.237) | 1.2603 | 1.2629 | 2.7118 | 2.7115 |
| (0.286, 0.476, 0.298) | 1.2332 | 1.2247 | 2.7058 | 2.7050 |
| (0.371, 0.398, 0.338) | 1.2102 | 1.1913 | 2.7122 | 2.7128 |

Over all the bands, weighted by how near each level is to its edge, the root mean square miss is 2.3 meV. The series overshoots the calculated edges by 1 meV at most.

### Valleys and band edges

A valley is a minimum of a band's distance from the gap. Minima with a barrier of under 15 meV between them count as one valley, which is placed at a point of symmetry if it holds one, and its depth is that of its lowest point. These lie within 0.3 eV of their edge. Copies are those that symmetry makes, less any that are joined in that way, and more copies or bands hold more carriers at the same energy.

| Carriers | k | Depth (eV) | Copies | Bands |
| --- | --- | --- | --- | --- |
| holes | (0, 0, 0) | 0.000 | 1 | 1 |
| holes | (0, 0, 0) | 0.086 | 1 | 1 |
| holes | (0, 0, 0.5) | 0.264 | 1 | 1 |
| electrons | (0, 0, 0) | 0.000 | 1 | 1 |
| electrons | (0.5, 0, 0) | 0.033 | 1 | 1 |
| electrons | (0.5, 0.5, 0) | 0.136 | 1 | 1 |
| electrons | (0, 0.5, 0) | 0.166 | 1 | 1 |
| electrons | (0, 0, 0.5) | 0.213 | 1 | 1 |
| electrons | (0, 0, 0.5) | 0.297 | 1 | 1 |

The highest valence band is 0.20 eV wide among the calculated points, and the lowest conduction band 0.11 eV.

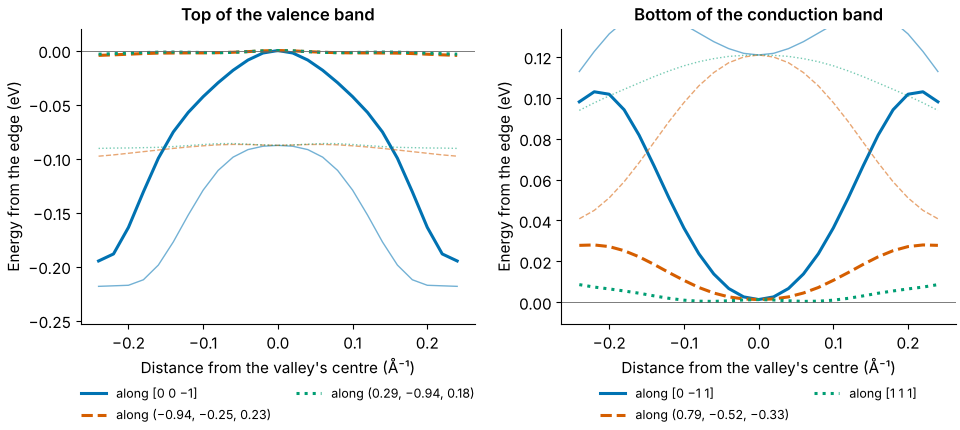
The interpolated bands of LiSn2Pd2Cl9 (S2) near each edge, in r²SCAN, along the three principal axes of that side's conductivity. Thick lines are the band at the edge, and thin ones any of the next three that come into view. The two panels have their own scales.

The band at the holes' edge, in eV from that edge, through k = (0, 0, 0):

| Distance (Å⁻¹) | Along [0 0 −1] | Along (−0.94, −0.25, 0.23) | Along (0.29, −0.94, 0.18) |
| --- | --- | --- | --- |
| −0.24 | −0.1948 | −0.0045 | −0.0034 |
| −0.22 | −0.1883 | −0.0040 | −0.0029 |
| −0.20 | −0.1637 | −0.0034 | −0.0024 |
| −0.18 | −0.1308 | −0.0028 | −0.0019 |
| −0.16 | −0.0997 | −0.0024 | −0.0015 |
| −0.14 | −0.0754 | −0.0023 | −0.0014 |
| −0.12 | −0.0573 | −0.0022 | −0.0016 |
| −0.10 | −0.0427 | −0.0022 | −0.0018 |
| −0.08 | −0.0298 | −0.0020 | −0.0020 |
| −0.06 | −0.0183 | −0.0016 | −0.0017 |
| −0.04 | −0.0088 | −0.0010 | −0.0010 |
| −0.02 | −0.0023 | −0.0003 | −0.0003 |
| 0.00 | 0.0000 | 0.0000 | 0.0000 |
| 0.02 | −0.0023 | −0.0003 | −0.0003 |
| 0.04 | −0.0088 | −0.0010 | −0.0010 |
| 0.06 | −0.0183 | −0.0016 | −0.0017 |
| 0.08 | −0.0298 | −0.0020 | −0.0020 |
| 0.10 | −0.0427 | −0.0022 | −0.0018 |
| 0.12 | −0.0573 | −0.0022 | −0.0016 |
| 0.14 | −0.0754 | −0.0023 | −0.0014 |
| 0.16 | −0.0997 | −0.0024 | −0.0015 |
| 0.18 | −0.1308 | −0.0028 | −0.0019 |
| 0.20 | −0.1637 | −0.0034 | −0.0024 |
| 0.22 | −0.1883 | −0.0040 | −0.0029 |
| 0.24 | −0.1948 | −0.0045 | −0.0034 |

Its rise is its mean move away from the gap at ±0.04 Å⁻¹, and a parabola has m/mₑ = 3.81 eV Å² × k² over that rise. These masses are the fitted series' at this one point, and the next section's average over all the warm carriers. A rise that is smaller than the fit's miss of 2.3 meV gives only a rough one.

| Along | Rise (meV) | Mass (mₑ) |
| --- | --- | --- |
| [0 0 −1] | 8.80 | 0.69 |
| (−0.94, −0.25, 0.23) | 1.00 | 6.1 |
| (0.29, −0.94, 0.18) | 1.00 | 6.1 |

The band at the electrons' edge, in eV from that edge, through k = (0, 0, 0):

| Distance (Å⁻¹) | Along [0 −1 1] | Along (0.79, −0.52, −0.33) | Along [1 1 1] |
| --- | --- | --- | --- |
| −0.24 | 0.0980 | 0.0278 | 0.0086 |
| −0.22 | 0.1029 | 0.0280 | 0.0074 |
| −0.20 | 0.1017 | 0.0272 | 0.0065 |
| −0.18 | 0.0941 | 0.0252 | 0.0055 |
| −0.16 | 0.0817 | 0.0222 | 0.0044 |
| −0.14 | 0.0667 | 0.0185 | 0.0031 |
| −0.12 | 0.0510 | 0.0145 | 0.0019 |
| −0.10 | 0.0363 | 0.0107 | 0.0010 |
| −0.08 | 0.0237 | 0.0072 | 0.0005 |
| −0.06 | 0.0138 | 0.0045 | 0.0004 |
| −0.04 | 0.0067 | 0.0026 | 0.0007 |
| −0.02 | 0.0026 | 0.0016 | 0.0011 |
| 0.00 | 0.0013 | 0.0013 | 0.0013 |
| 0.02 | 0.0026 | 0.0016 | 0.0011 |
| 0.04 | 0.0067 | 0.0026 | 0.0007 |
| 0.06 | 0.0138 | 0.0045 | 0.0004 |
| 0.08 | 0.0237 | 0.0072 | 0.0005 |
| 0.10 | 0.0363 | 0.0107 | 0.0010 |
| 0.12 | 0.0510 | 0.0145 | 0.0019 |
| 0.14 | 0.0667 | 0.0185 | 0.0031 |
| 0.16 | 0.0817 | 0.0222 | 0.0044 |
| 0.18 | 0.0941 | 0.0252 | 0.0055 |
| 0.20 | 0.1017 | 0.0272 | 0.0065 |
| 0.22 | 0.1029 | 0.0280 | 0.0074 |
| 0.24 | 0.0980 | 0.0278 | 0.0086 |

Its rises and masses are found in the same way. A rise that is smaller than the fit's miss gives only a rough mass.

| Along | Rise (meV) | Mass (mₑ) |
| --- | --- | --- |
| [0 −1 1] | 5.40 | 1.1 |
| (0.79, −0.52, −0.33) | 1.30 | 4.7 |
| [1 1 1] | −0.60 | bends towards the gap |

### Effective masses

The mass that counts for conduction averages over every valley and band that the carriers occupy. With one time τ between collisions, σ = ne²τ/m, so the calculated σ/τ and n give the tensor 1/m without any knowledge of τ.

For holes at 300 K, BoltzTraP2 returned these densities and conductivities, with σ/τ in 10¹⁶ S/(m s):

| Fermi level into the band (eV) | Holes per cm³ | xx | xy | xz | yy | yz | zz |
| --- | --- | --- | --- | --- | --- | --- | --- |
| −0.270 | 1.07×10¹⁶ | 0.0012 | 0.0014 | 0.0054 | 0.0020 | 0.0076 | 0.0312 |
| −0.250 | 2.31×10¹⁶ | 0.0026 | 0.0029 | 0.0118 | 0.0044 | 0.0164 | 0.0676 |
| −0.230 | 5.01×10¹⁶ | 0.0056 | 0.0064 | 0.0255 | 0.0095 | 0.0356 | 0.1466 |
| −0.210 | 1.09×10¹⁷ | 0.0122 | 0.0138 | 0.0553 | 0.0205 | 0.0772 | 0.3177 |
| −0.190 | 2.35×10¹⁷ | 0.0264 | 0.0299 | 0.1199 | 0.0444 | 0.1674 | 0.6886 |
| −0.170 | 5.10×10¹⁷ | 0.0572 | 0.0649 | 0.2597 | 0.0962 | 0.3627 | 1.4920 |
| −0.150 | 1.10×10¹⁸ | 0.1239 | 0.1405 | 0.5625 | 0.2084 | 0.7854 | 3.2309 |
| −0.130 | 2.39×10¹⁸ | 0.2680 | 0.3039 | 1.2168 | 0.4507 | 1.6989 | 6.9884 |
| −0.110 | 5.15×10¹⁸ | 0.5782 | 0.6557 | 2.6259 | 0.9725 | 3.6656 | 15.0786 |
| −0.090 | 1.11×10¹⁹ | 1.2414 | 1.4080 | 5.6382 | 2.0871 | 7.8676 | 32.3635 |
| −0.070 | 2.35×10¹⁹ | 2.6369 | 2.9912 | 11.9777 | 4.4298 | 16.7003 | 68.6968 |
| −0.050 | 4.87×10¹⁹ | 5.4799 | 6.2186 | 24.8999 | 9.1925 | 34.6612 | 142.5800 |
| −0.030 | 9.67×10¹⁹ | 10.9275 | 12.4060 | 49.6711 | 18.2785 | 68.9407 | 283.5920 |

Between those rows, the 1.0×10¹⁷ holes per cm³ of a net doping of 10¹⁷ have this σ/τ, in the same unit:

```
    0.0112     0.0127     0.0510
    0.0127     0.0189     0.0712
    0.0510     0.0712     0.2928
```

Dividing by ne²/mₑ = 0.2818, also in that unit, gives 1/m in 1/mₑ:

```
    0.040     0.045     0.181
    0.045     0.067     0.253
    0.181     0.253     1.039
```

Its principal masses are 0.88 along [0 0 1], over 30 along (0.94, 0.25, −0.23) and over 30 along (−0.29, 0.94, −0.18). The conductivity mass of grains side by side is their harmonic mean, 2.62 mₑ. The Fermi level lies 0.212 eV from the edge, inside the gap, where one parabolic band of free electrons would hold 6.86×10¹⁵ per cm³. The density-of-states mass is therefore (1.00×10¹⁷/6.86×10¹⁵)^(2/3) = 5.97 mₑ.

With four different tenths of the k-points left out of the fit, though never the two at the edges, the conductivity mass is 2.631, 2.629, 2.565 and 2.602. Its largest change, 0.053 mₑ, is taken as the error from the sampling.

For electrons at 300 K, BoltzTraP2 returned these densities and conductivities, with σ/τ in 10¹⁶ S/(m s):

| Fermi level into the band (eV) | Electrons per cm³ | xx | xy | xz | yy | yz | zz |
| --- | --- | --- | --- | --- | --- | --- | --- |
| −0.270 | 1.12×10¹⁶ | 0.0021 | −0.0008 | −0.0006 | 0.0055 | −0.0060 | 0.0109 |
| −0.250 | 2.42×10¹⁶ | 0.0046 | −0.0018 | −0.0012 | 0.0119 | −0.0130 | 0.0237 |
| −0.230 | 5.25×10¹⁶ | 0.0099 | −0.0038 | −0.0026 | 0.0257 | −0.0282 | 0.0513 |
| −0.210 | 1.14×10¹⁷ | 0.0214 | −0.0083 | −0.0056 | 0.0557 | −0.0612 | 0.1111 |
| −0.190 | 2.46×10¹⁷ | 0.0465 | −0.0181 | −0.0122 | 0.1207 | −0.1325 | 0.2408 |
| −0.170 | 5.34×10¹⁷ | 0.1007 | −0.0391 | −0.0263 | 0.2616 | −0.2872 | 0.5218 |
| −0.150 | 1.16×10¹⁸ | 0.2181 | −0.0848 | −0.0571 | 0.5666 | −0.6221 | 1.1301 |
| −0.130 | 2.50×10¹⁸ | 0.4719 | −0.1833 | −0.1235 | 1.2262 | −1.3461 | 2.4452 |
| −0.110 | 5.41×10¹⁸ | 1.0189 | −0.3954 | −0.2670 | 2.6484 | −2.9070 | 5.2797 |
| −0.090 | 1.17×10¹⁹ | 2.1902 | −0.8482 | −0.5751 | 5.6965 | −6.2512 | 11.3490 |
| −0.070 | 2.50×10¹⁹ | 4.6643 | −1.7985 | −1.2300 | 12.1456 | −13.3217 | 24.1655 |
| −0.050 | 5.28×10¹⁹ | 9.7443 | −3.7242 | −2.5919 | 25.4328 | −27.8639 | 50.4643 |

Between those rows, the 1.0×10¹⁷ electrons per cm³ of a net doping of 10¹⁷ have this σ/τ, in the same unit:

```
    0.018860    -0.007333    -0.004933
   -0.007333     0.049001    -0.053796
   -0.004933    -0.053796     0.097736
```

Dividing by ne²/mₑ = 0.2818, also in that unit, gives 1/m in 1/mₑ:

```
    0.06693    -0.02602    -0.01751
   -0.02602     0.17389    -0.19090
   -0.01751    -0.19090     0.34684
```

Its principal masses are 2.1 along [0 −1 1], 11 along (0.79, −0.52, −0.33) and over 30 along [1 1 1]. The conductivity mass of grains side by side is their harmonic mean, 5.11 mₑ. The Fermi level lies 0.213 eV from the edge, inside the gap, where one parabolic band of free electrons would hold 6.55×10¹⁵ per cm³. The density-of-states mass is therefore (1.00×10¹⁷/6.55×10¹⁵)^(2/3) = 6.16 mₑ.

With four different tenths of the k-points left out of the fit, though never the two at the edges, the conductivity mass is 5.093, 5.085, 5.123 and 5.099. Its largest change, 0.020 mₑ, is taken as the error from the sampling. BoltzTraP2's four fits and sums, for both carriers, took 15 s on 4 CPUs (AMD EPYC).

Hotter carriers reach further from the edge, where a band is no longer a parabola and other valleys begin:

| Carriers | T (K) | Lightest | Middle | Heaviest | Conductivity mass | Density-of-states mass |
| --- | --- | --- | --- | --- | --- | --- |
| holes | 300 | 0.883 | over 30 | over 30 | 2.62 | 5.97 |
| holes | 600 | 0.960 | over 30 | over 30 | 2.85 | 4.27 |
| holes | 900 | 1.16 | over 30 | over 30 | 3.43 | 3.61 |
| electrons | 300 | 2.13 | 11.0 | over 30 | 5.11 | 6.16 |
| electrons | 600 | 3.88 | 18.7 | over 30 | 9.12 | 5.66 |
| electrons | 900 | 6.17 | 28.7 | over 30 | 14.3 | 5.24 |

### The undoped crystal

A band holds carriers as N = 2(m kT/2πħ²)^(3/2) levels at its edge would, with m the density-of-states mass above. Heat then excites nᵢ = √(N_c N_v) exp(−E_g/2kT) of each kind. The gap is 1.377 + 2.088 = 3.465 eV, with the correction from the dielectric-dependent hybrid of r²SCAN, and is kept at its value for atoms at rest. Hybrids differ in how much exact exchange they mix in, and so in the gap. In the calculation of this polymorph's optics, HSE06 widens it by 2.427 − 1.375 = 1.052 eV. That would multiply nᵢ at 300 K by exp((2.088 − 1.052) eV/2kT), which is about 5.0×10⁸, and shows how uncertain nᵢ is.

| T (K) | N_c (per cm³) | N_v (per cm³) | E_g/2kT | nᵢ (per cm³) | Fermi level above the valence top (eV) |
| --- | --- | --- | --- | --- | --- |
| 300 | 3.83×10²⁰ | 3.66×10²⁰ | 67.02 | 2.94×10⁻⁹ | 1.732 |
| 600 | 9.56×10²⁰ | 6.27×10²⁰ | 33.51 | 2.17×10⁶ | 1.722 |
| 900 | 1.56×10²¹ | 8.94×10²⁰ | 22.34 | 2.35×10¹¹ | 1.711 |

### Limits

A mass's error bar is its largest change when a tenth of the k-points is left out of the fit. That covers the sampling alone, and not the functional or the model. Along (0.94, 0.25, −0.23) and (−0.29, 0.94, −0.18) the holes' mass is over 3, so their motion that way would be by hopping, and band transport's values along it aren't to be believed. Two of the electrons' bands meet within 0.1 eV of the edge. The series rounds such a crossing, which can move the mass by more than its error bar. Spin–orbit coupling is left out of S2, though heavy elements make up much of a band edge in the run that relaxed the cell, so that side's mass is uncertain. No Boltzmann mobility is given for holes. It would need the static permittivity and the elastic constants of this cell from DFT. No Boltzmann mobility is given for electrons. The electrons' conductivity mass is over 3 electron masses, so they would go only about an atomic spacing between collisions, and band transport doesn't describe them. Whether the crystal can be doped is a question for its defects.

## Thermoelectric transport in LiSn2Pd2Cl9 (S2)

The bands are VASP's, in r²SCAN, with a Hubbard U where the polymorph has one.

The values are those of state S2, which stands for the polymorph. The bands, and any rates of scattering, are those of the calculation of the carriers.

### From the bands alone

The Seebeck coefficient S is the mean entropy that a carrier takes with it, over its charge. It depends on how the time between collisions changes with energy, and not on its size, so with few carriers, all of one kind, the bands nearly settle it. Rigid bands are filled to each doping. Two simple models show how much it hangs on the scattering: one time for all carriers, and a rate in proportion to the density of states, as sound waves give. σ/τ is the conductivity for each second of that one time. A mean S is tr(σS)/tr σ, in which each direction counts by its conductivity, so off-diagonal terms can put it outside the three entries shown. The second model's rate can turn the sign of S, which is that model's doing and no prediction. Where heat excites about as many carriers as the doping gives, electrons and holes cancel in S, which then hangs on the gap and on the ratio of their times.

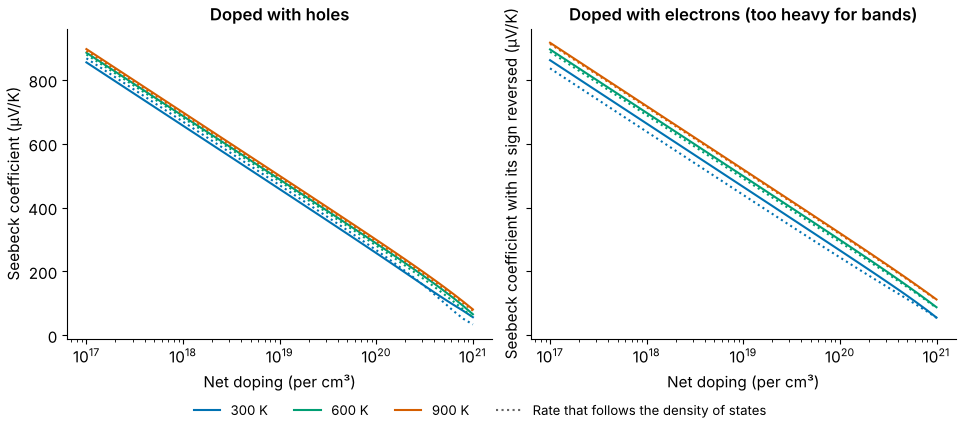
The Seebeck coefficient of LiSn2Pd2Cl9 (S2) from its bands alone, for grains side by side. Solid lines give every carrier the same time between collisions, and dotted ones a rate of scattering in proportion to the density of states. Where the carriers are too heavy for bands, the values are only formal.

With holes, BoltzTraP2's sums give the following, with S in μV/K:

| T (K) | Net doping per cm³ | Fermi level into the band (eV) | S xx | S yy | S zz | Mean S | Mean S in the second model | σ/τ (S/(m s)) |
| --- | --- | --- | --- | --- | --- | --- | --- | --- |
| 300 | 10¹⁷ | −0.212 | +864 | +843 | +846 | +855 | +868 | 1.08×10¹⁵ |
| 300 | 3×10¹⁷ | −0.184 | +770 | +748 | +751 | +760 | +773 | 3.23×10¹⁵ |
| 300 | 10¹⁸ | −0.153 | +666 | +644 | +648 | +657 | +669 | 1.08×10¹⁶ |
| 300 | 3×10¹⁸ | −0.124 | +571 | +549 | +553 | +562 | +574 | 3.23×10¹⁶ |
| 300 | 10¹⁹ | −0.093 | +468 | +446 | +449 | +458 | +470 | 1.08×10¹⁷ |
| 300 | 3×10¹⁹ | −0.063 | +373 | +350 | +354 | +363 | +375 | 3.23×10¹⁷ |
| 300 | 10²⁰ | −0.029 | +270 | +245 | +250 | +258 | +267 | 1.08×10¹⁸ |
| 300 | 3×10²⁰ | +0.010 | +179 | +146 | +155 | +160 | +160 | 3.25×10¹⁸ |
| 300 | 10²¹ | +0.090 | +54 | +35 | +56 | +57 | +34 | 1.07×10¹⁹ |
| 600 | 10¹⁷ | −0.452 | +893 | +871 | +882 | +885 | +880 | 9.90×10¹⁴ |
| 600 | 3×10¹⁷ | −0.395 | +798 | +776 | +788 | +791 | +785 | 2.97×10¹⁵ |
| 600 | 10¹⁸ | −0.333 | +695 | +673 | +684 | +687 | +681 | 9.89×10¹⁵ |
| 600 | 3×10¹⁸ | −0.276 | +600 | +578 | +589 | +592 | +586 | 2.97×10¹⁶ |
| 600 | 10¹⁹ | −0.213 | +496 | +474 | +485 | +488 | +482 | 9.89×10¹⁶ |
| 600 | 3×10¹⁹ | −0.156 | +401 | +379 | +390 | +393 | +387 | 2.96×10¹⁷ |
| 600 | 10²⁰ | −0.090 | +295 | +273 | +285 | +288 | +281 | 9.81×10¹⁷ |
| 600 | 3×10²⁰ | −0.023 | +195 | +174 | +187 | +189 | +180 | 2.88×10¹⁸ |
| 600 | 10²¹ | +0.080 | +65 | +52 | +65 | +66 | +57 | 8.18×10¹⁸ |
| 900 | 10¹⁷ | −0.706 | +903 | +884 | +895 | +897 | +891 | 8.22×10¹⁴ |
| 900 | 3×10¹⁷ | −0.620 | +808 | +789 | +800 | +802 | +796 | 2.47×10¹⁵ |
| 900 | 10¹⁸ | −0.527 | +704 | +686 | +696 | +698 | +693 | 8.22×10¹⁵ |
| 900 | 3×10¹⁸ | −0.442 | +610 | +591 | +602 | +603 | +598 | 2.46×10¹⁶ |
| 900 | 10¹⁹ | −0.348 | +506 | +487 | +498 | +500 | +494 | 8.20×10¹⁶ |
| 900 | 3×10¹⁹ | −0.262 | +410 | +392 | +403 | +404 | +399 | 2.45×10¹⁷ |
| 900 | 10²⁰ | −0.165 | +305 | +287 | +297 | +299 | +294 | 8.07×10¹⁷ |
| 900 | 3×10²⁰ | −0.070 | +206 | +188 | +199 | +200 | +194 | 2.32×10¹⁸ |
| 900 | 10²¹ | +0.061 | +87 | +68 | +80 | +81 | +77 | 6.31×10¹⁸ |

With four different tenths of the k-points left out of the fit, the mean S at 300 K and 10¹⁹ holes per cm³ is +461.2, +460.1, +456.0 and +458.3.

With electrons, which are too heavy for band transport, so that these are formal values, BoltzTraP2's sums give the following, with S in μV/K:

| T (K) | Net doping per cm³ | Fermi level into the band (eV) | S xx | S yy | S zz | Mean S | Mean S in the second model | σ/τ (S/(m s)) |
| --- | --- | --- | --- | --- | --- | --- | --- | --- |
| 300 | 10¹⁷ | −0.213 | −870 | −888 | −850 | −862 | −836 | 5.52×10¹⁴ |
| 300 | 3×10¹⁷ | −0.185 | −775 | −794 | −756 | −767 | −742 | 1.66×10¹⁵ |
| 300 | 10¹⁸ | −0.154 | −671 | −690 | −652 | −663 | −638 | 5.52×10¹⁵ |
| 300 | 3×10¹⁸ | −0.125 | −577 | −595 | −557 | −569 | −543 | 1.65×10¹⁶ |
| 300 | 10¹⁹ | −0.094 | −473 | −491 | −454 | −465 | −440 | 5.50×10¹⁶ |
| 300 | 3×10¹⁹ | −0.065 | −378 | −397 | −359 | −370 | −346 | 1.64×10¹⁷ |
| 300 | 10²⁰ | −0.032 | −275 | −292 | −256 | −266 | −244 | 5.30×10¹⁷ |
| 300 | 3×10²⁰ | +0.001 | −180 | −196 | −163 | −170 | −154 | 1.47×10¹⁸ |
| 300 | 10²¹ | +0.050 | −71 | −81 | −52 | −56 | −55 | 3.59×10¹⁸ |
| 600 | 10¹⁷ | −0.474 | −906 | −914 | −891 | −896 | −888 | 3.09×10¹⁴ |
| 600 | 3×10¹⁷ | −0.417 | −811 | −819 | −796 | −801 | −794 | 9.26×10¹⁴ |
| 600 | 10¹⁸ | −0.355 | −707 | −715 | −693 | −697 | −690 | 3.09×10¹⁵ |
| 600 | 3×10¹⁸ | −0.298 | −613 | −620 | −598 | −602 | −595 | 9.26×10¹⁵ |
| 600 | 10¹⁹ | −0.236 | −509 | −517 | −494 | −499 | −491 | 3.08×10¹⁶ |
| 600 | 3×10¹⁹ | −0.178 | −414 | −422 | −399 | −404 | −396 | 9.17×10¹⁶ |
| 600 | 10²⁰ | −0.115 | −310 | −317 | −295 | −299 | −292 | 2.99×10¹⁷ |
| 600 | 3×10²⁰ | −0.053 | −213 | −219 | −197 | −202 | −196 | 8.37×10¹⁷ |
| 600 | 10²¹ | +0.025 | −100 | −105 | −84 | −88 | −86 | 2.15×10¹⁸ |
| 900 | 10¹⁷ | −0.749 | −925 | −929 | −914 | −917 | −913 | 1.97×10¹⁴ |
| 900 | 3×10¹⁷ | −0.664 | −830 | −835 | −819 | −822 | −818 | 5.90×10¹⁴ |
| 900 | 10¹⁸ | −0.570 | −727 | −731 | −715 | −718 | −715 | 1.97×10¹⁵ |
| 900 | 3×10¹⁸ | −0.485 | −632 | −636 | −621 | −623 | −620 | 5.89×10¹⁵ |
| 900 | 10¹⁹ | −0.392 | −528 | −532 | −517 | −520 | −516 | 1.96×10¹⁶ |
| 900 | 3×10¹⁹ | −0.306 | −433 | −437 | −422 | −425 | −421 | 5.85×10¹⁶ |
| 900 | 10²⁰ | −0.211 | −329 | −333 | −317 | −320 | −317 | 1.91×10¹⁷ |
| 900 | 3×10²⁰ | −0.122 | −232 | −236 | −221 | −223 | −220 | 5.40×10¹⁷ |
| 900 | 10²¹ | −0.013 | −121 | −124 | −110 | −112 | −111 | 1.45×10¹⁸ |

With four different tenths of the k-points left out of the fit, the mean S at 300 K and 10¹⁹ electrons per cm³ is −464.9, −464.1, −464.5 and −464.5.

### Limits

The error bar on a Seebeck coefficient from the bands alone is its largest change when a tenth of the k-points is left out of the fit. That covers the sampling alone, and not the functional or the model. Along (0.94, 0.25, −0.23) and (−0.29, 0.94, −0.18) the holes' mass is over 3, so their motion that way would be by hopping, and band transport's values along it aren't to be believed. Two of the electrons' bands meet within 0.1 eV of the edge. The series rounds such a crossing, which can move the mass by more than its error bar. Spin–orbit coupling is left out of S2, though heavy elements make up much of a band edge in the run that relaxed the cell, so that side's mass is uncertain. No power factor is given for holes. It would need the static permittivity and the elastic constants of this cell from DFT. No power factor is given for electrons. The electrons' conductivity mass is over 3 electron masses, so they would go only about an atomic spacing between collisions, and band transport doesn't describe them. The electrons are so heavy that they may hop, and the Seebeck coefficient of a band then doesn't apply. The bands are taken as rigid, and as they are at 0 K. Whether the crystal can be doped so far, or survives these temperatures, isn't decided here.
